# Simulated properties of SrVPo3, polymorph S26

The nominal charges in SrVPo3 are Sr +2, V +4 and Po -2. A structure search gave the polymorphs and their orderings their names. “The learned potential” is the interatomic potential of that search. PET-MAD and PET-OMat are open learned potentials, and are named wherever they're used. Our DFT code, like VASP, is a plane-wave DFT code. These logs supplement a report on the compound, whose other calculations supply the inputs that aren't derived here.

S26, an ordered state, as partly relaxed in r²SCAN+rVV10 with no U, in fractional coordinates:
P1; a 9.618, b 14.610, c 14.916, α 90.0, β 90.3, γ 109.2
Sr 0.743 0.994 0.813
Sr 0.227 0.989 0.819
Sr 0.890 0.824 0.176
Sr 0.085 0.157 0.190
Sr 0.053 0.655 0.815
Sr 0.558 0.660 0.812
Sr 0.226 0.494 0.196
Sr 0.411 0.825 0.189
Sr 0.395 0.332 0.813
Sr 0.918 0.325 0.812
Sr 0.559 0.157 0.185
Sr 0.741 0.493 0.191
V 0.475 0.995 0.591
V 0.561 0.818 0.581
V 0.290 0.023 0.424
V 0.997 0.628 0.419
V 0.981 0.491 0.594
V 0.826 0.819 0.580
V 0.602 0.737 0.431
V 0.421 0.281 0.423
V 0.304 0.167 0.606
V 0.633 0.318 0.597
V 0.953 0.370 0.416
V 0.718 0.923 0.415
Po 0.484 0.994 0.993
Po 0.319 0.160 0.998
Po 0.910 0.818 0.402
Po 0.131 0.155 0.437
Po 0.035 0.698 0.588
Po 0.168 0.964 0.592
Po 0.093 0.160 0.747
Po 0.890 0.822 0.770
Po 0.236 0.983 0.242
Po 0.743 0.001 0.249
Po 0.156 0.821 0.999
Po 0.989 0.999 0.998
Po 0.812 0.651 0.995
Po 0.643 0.833 0.000
Po 0.197 0.527 0.454
Po 0.405 0.850 0.435
Po 0.375 0.365 0.579
Po 0.586 0.641 0.585
Po 0.409 0.835 0.734
Po 0.216 0.505 0.737
Po 0.563 0.656 0.260
Po 0.068 0.665 0.240
Po 0.480 0.495 0.999
Po 0.314 0.661 0.001
Po 0.157 0.333 0.999
Po 0.982 0.487 0.003
Po 0.576 0.154 0.454
Po 0.749 0.467 0.448
Po 0.781 0.001 0.581
Po 0.920 0.291 0.585
Po 0.744 0.473 0.733
Po 0.544 0.156 0.723
Po 0.900 0.313 0.242
Po 0.408 0.331 0.245
Po 0.821 0.160 0.999
Po 0.646 0.319 0.994
Sr has 9 Po at 3.29–4.01 Å; V has 4 to 6 Po at 2.68–3.27 Å; V–V contacts of 2.55–2.63 Å; Po–Po contacts of 3.18–3.23 Å.
By those neighbours, the Sr polyhedra share corners, edges and faces with one another and form sheets; the V polyhedra share corners, edges and faces with one another and form sheets. All the bonds between cations and anions together form a three-dimensional network.

A calculation below may use another cell or other axes, or relax the structure again.

## Magnetism of SrVPo3, polymorph S26

These runs look for the magnetic ground state. They fix a Hubbard U, try several fillings of the open shells, and go on to compare spin orders where there are any to compare.

Starting structure, polymorph S26, from a relaxation in r²SCAN+rVV10 that didn't meet its tolerances
atoms  volume (Å³ an atom)
60     32.999

Our DFT code, linear response in r²SCAN+U, polymorph S26, in a first state, with U in = V 4.0 eV, cell repeated 1×1×1
Crystal: 60 atoms, lattice volume = 1979.948 Å³
V (atom 0 and its equivalents): n₀ = 3.6661, χ₀ = -0.2672 eV⁻¹, χ = -0.1296 eV⁻¹, U = 3.984 eV
V (atom 1 and its equivalents): n₀ = 3.7299, χ₀ = -0.3973 eV⁻¹, χ = -0.1539 eV⁻¹, U = 4.017 eV
V (atom 2 and its equivalents): n₀ = 3.6316, χ₀ = -0.2966 eV⁻¹, χ = -0.1354 eV⁻¹, U = 4.014 eV
V (atom 3 and its equivalents): n₀ = 3.6297, χ₀ = -0.3367 eV⁻¹, χ = -0.1406 eV⁻¹, U = 4.140 eV
V (atom 4 and its equivalents): n₀ = 3.6981, χ₀ = -0.2922 eV⁻¹, χ = -0.1330 eV⁻¹, U = 4.102 eV
V (atom 5 and its equivalents): n₀ = 3.7297, χ₀ = -0.3902 eV⁻¹, χ = -0.1474 eV⁻¹, U = 4.240 eV
V (atom 6 and its equivalents): n₀ = 3.6432, χ₀ = -0.3728 eV⁻¹, χ = -0.1510 eV⁻¹, U = 3.968 eV
V (atom 7 and its equivalents): n₀ = 3.6052, χ₀ = -0.3346 eV⁻¹, χ = -0.1425 eV⁻¹, U = 4.033 eV
(the other sites' lines are left out, though they count in each element's mean)

Our DFT code, linear response in r²SCAN+U, polymorph S26, in the lowest state of the search below, with U in = V 4.06 eV, cell repeated 1×1×1
Crystal: 60 atoms, lattice volume = 1979.948 Å³
V (atom 0 and its equivalents): n₀ = 3.6632, χ₀ = -0.2645 eV⁻¹, χ = -0.1291 eV⁻¹, U = 3.975 eV
V (atom 1 and its equivalents): n₀ = 3.7274, χ₀ = -0.3912 eV⁻¹, χ = -0.1532 eV⁻¹, U = 4.004 eV
V (atom 2 and its equivalents): n₀ = 3.6289, χ₀ = -0.2931 eV⁻¹, χ = -0.1348 eV⁻¹, U = 4.006 eV
V (atom 3 and its equivalents): n₀ = 3.6269, χ₀ = -0.3313 eV⁻¹, χ = -0.1398 eV⁻¹, U = 4.130 eV
V (atom 4 and its equivalents): n₀ = 3.6955, χ₀ = -0.2882 eV⁻¹, χ = -0.1325 eV⁻¹, U = 4.085 eV
V (atom 5 and its equivalents): n₀ = 3.7268, χ₀ = -0.3848 eV⁻¹, χ = -0.1469 eV⁻¹, U = 4.225 eV
V (atom 6 and its equivalents): n₀ = 3.6403, χ₀ = -0.3735 eV⁻¹, χ = -0.1509 eV⁻¹, U = 3.978 eV
V (atom 7 and its equivalents): n₀ = 3.6019, χ₀ = -0.3291 eV⁻¹, χ = -0.1417 eV⁻¹, U = 4.023 eV
(the other sites' lines are left out, though they count in each element's mean)



Occupation-matrix control in r²SCAN+U, polymorph S26, V with 1 electrons: 5 of 5 starts converged (the shell has 5 high-spin fillings), and the lowest 5 are listed
start            above lowest (eV an ion)  gap (eV)  moments (μB)
↑ xy, ↓ none     0.0000                    0.00      V |m| 2.53 to 2.75 Po |m| 0.01 to 0.23
↑ yz, ↓ none     0.0000                    0.00      V |m| 2.48 to 2.73 Po |m| 0.01 to 0.27
↑ xz, ↓ none     0.0091                    0.00      V |m| 2.54 to 2.74 Po |m| 0.01 to 0.23
↑ z2, ↓ none     0.0420                    0.00      V |m| 0.76 to 2.73 Po |m| 0.00 to 0.27
↑ x2-y2, ↓ none  0.0948                    0.00      V |m| 0.76 to 2.72 Po |m| 0.00 to 0.23

The routes to the ground state at that U, polymorph S26. Each is named for its start, which the run is free to leave. The fillings tried have the nominal charge's count of electrons, or one within an electron of it. Where none of them beat the state that the search began with, an element's lowest filling is that state's
route                          E (eV)         gap (eV)  moments (μB)
lowest of all                  -686256.47961  0.065     V |m| 2.45 to 2.71 Po |m| 0.00 to 0.19
each element's lowest filling  -686255.34049  0.0       V |m| 2.52 to 2.75 Po |m| 0.01 to 0.23
Our code's search              -686256.47961  0.065     V |m| 2.45 to 2.71 Po |m| 0.00 to 0.19
U-ramping                      not converged            none

Unlike fillings after relaxation of the cell and atoms in r²SCAN+U+D4, polymorph S26. The spin orders are calculated on filling 1
state      atoms  volume (Å³ an atom)  space group  E (eV)         gap (eV)  moments (μB)
filling 1  60     34.664               P1           -686285.97888  0.0       V |m| 2.72 to 2.80 Po |m| 0.00 to 0.34
filling 2  60     34.571               P1           -686285.94939  0.0       V |m| 2.73 to 2.80 Po |m| 0.00 to 0.34

The primitive cell to which the supercells and wavevectors below refer, and its spins, polymorph S26
a =   9.5775  -0.0047   0.0982  (Å; length 9.578)
b =   4.6271  13.5611   0.1719  (Å; length 14.330)
c =   0.1905   0.2095  16.0145  (Å; length 16.017)
element  fractional position   moment (μB)
V        0.5017 0.9640 0.3762  +2.73
V        0.4020 0.1915 0.4149  +2.77
V        0.2279 0.0143 0.5883  +2.80
V        0.0966 0.3433 0.5831  +2.80
V        0.9918 0.5124 0.3675  +2.72
V        0.8953 0.1935 0.4060  +2.76
V        0.5698 0.3207 0.5915  +2.79
V        0.3574 0.6855 0.5861  +2.74
V        0.2425 0.8256 0.4210  +2.78
V        0.6299 0.6749 0.3828  +2.75
V        0.9789 0.6726 0.5892  +2.76
V        0.7524 0.0373 0.5936  +2.77

The order that is called the lowest from here on, polymorph S26
uddddddududd in 100/010/001

Heisenberg fit, E = −Σ J s·s′ over pairs of unit spins within 13.25 Å, polymorph S26: 35 orders, rms energy 63.024 meV, rms miss of an order that is left out 33.249 meV
pair  distance (Å)  pairs a cell  J (meV)         error (meV)
V–V   3.16–3.26     2             -17.784         2.684
V–V   3.50–3.69     4             -7.082          2.018
V–V   3.83–3.92     3             0.929           1.947
V–V   4.05–4.18     6             3.613           1.160
V–V   4.25–4.44     6             2.602           1.404
V–V   4.46–4.62     7             4.409           1.274
V–V   4.73–4.85     3             1.477           1.716
V–V   4.96–5.16     6             2.407           1.176
V–V   5.25–5.44     2             not determined
V–V   5.63–5.82     4             not determined
V–V   5.90–5.91     2             not determined
V–V   6.10–6.28     10            not determined
V–V   6.34–6.54     7             not determined
V–V   6.54–6.72     4             not determined
V–V   6.77–6.92     2             not determined
V–V   7.00–7.20     5             not determined
V–V   7.22–7.37     7             not determined
V–V   7.54–7.71     6             not determined
V–V   7.74–7.91     10            not determined
V–V   8.02–8.17     9             not determined
V–V   8.36–8.55     8             not determined
V–V   8.59–8.72     3             not determined
V–V   8.83–8.98     6             not determined
V–V   9.04–9.21     5             not determined
V–V   9.29–9.44     10            not determined
V–V   9.54–9.74     20            not determined
V–V   9.77–9.95     8             not determined
V–V   9.97–10.15    8             not determined
V–V   10.19–10.37   7             not determined
V–V   10.40–10.59   11            not determined
V–V   10.61–10.80   7             not determined
V–V   10.82–10.96   4             not determined
V–V   11.03–11.21   7             not determined
V–V   11.33–11.41   4             not determined
V–V   11.58–11.77   9             not determined
V–V   11.81–11.97   10            not determined
V–V   12.06–12.23   9             not determined
V–V   12.27–12.43   9             not determined
V–V   12.49–12.68   10            not determined
V–V   12.70–12.90   16            not determined
V–V   12.92–13.10   9             not determined
V–V   13.13–13.19   4             not determined

Our DFT code, HSE06, polymorph S26, the lowest order, run in supercell 100/010/001
Crystal: 60 atoms, lattice volume = 2079.838 Å³
Magnetization: -15.0000 μB (562.5000 up, 577.5000 down)
Absolute magnetization: 41.2192 μB (∫|ρ↑−ρ↓|, with the PAW one-centre terms)
E sigma→0 (E₀):  -685803.511831 eV

Our DFT code, HSE06, polymorph S26, a rival (udduuudduduu in 100/010/001), run in supercell 100/010/001
Crystal: 60 atoms, lattice volume = 2079.838 Å³
Magnetization: 5.0000 μB (572.5000 up, 567.5000 down)
Absolute magnetization: 40.3705 μB (∫|ρ↑−ρ↓|, with the PAW one-centre terms)
E sigma→0 (E₀):  -685803.428600 eV

No Monte Carlo for polymorph S26, as the fit doesn't determine the couplings: it misses an order that is left out by over two fifths of the rms energy
range of the orders' energies, a spin, over k_B (K): 240

The lowest order after its own relaxation in r²SCAN+U+D4, polymorph S26
state         atoms  volume (Å³ an atom)  space group  E (eV)        gap (eV)  moments (μB)
lowest order  60     34.599               P1           -686286.3208  0.0       V |m| 2.73 to 2.87 Po |m| 0.00 to 0.31



Our DFT code, the lowest of the runs with spin–orbit coupling, polymorph S26. Fully relativistic potentials give this energy a zero of its own.
r²SCAN+U gives a shell that isn't half full too little orbital moment, in an f shell by several times, so its orbital and total moments here are unreliable
Magnetization: |M| = 17.3916 μB,  M = (-4.2013, -9.5966, +13.8824) μB
E sigma→0 (E₀):  -683982.186849 eV
--- Hubbard shell moments (per corrected site; Tr N in electrons; μ in μ_B) ---
  shell 0 (V): Tr N=3.5063  μ_S=(+0.7287, +1.6641, -2.4121)  μ_L=(-0.0033, +0.0224, -0.0048)  μ=(+0.7254, +1.6865, -2.4169)
  shell 1 (V): Tr N=3.6149  μ_S=(-0.7442, -1.6877, +2.4480)  μ_L=(-0.0051, -0.0313, +0.0271)  μ=(-0.7493, -1.7191, +2.4751)
  shell 2 (V): Tr N=3.5119  μ_S=(-0.7438, -1.6895, +2.4451)  μ_L=(-0.0027, -0.0106, -0.0029)  μ=(-0.7464, -1.7001, +2.4422)
  shell 3 (V): Tr N=3.5098  μ_S=(-0.7511, -1.7048, +2.4691)  μ_L=(-0.0088, -0.0149, -0.0036)  μ=(-0.7599, -1.7198, +2.4655)
  shell 4 (V): Tr N=3.5815  μ_S=(-0.7393, -1.6865, +2.4448)  μ_L=(-0.0004, -0.0110, +0.0270)  μ=(-0.7397, -1.6974, +2.4718)
  (the other shells' lines are left out)

On the structure relaxed in HSE06+D4, polymorph S26 (60 atoms, P1, 32.217 Å³ an atom). The gaps are between the points of a coarse k-mesh, and so are upper limits
method and order          E (eV)         gap (eV)  net moment (μB)  moments (μB)
HSE06+D4, lowest order    -685826.35253  0.0       -15.0            V |m| 2.18 to 2.69 Po |m| 0.00 to 0.24
HSE06+D4, parallel spins  -685825.53397  0.0       33.0             V |m| 2.24 to 2.70 Po |m| 0.00 to 0.22

The lowest order's own cell after that relaxation, and its moments over 0.3 μB, polymorph S26
a =   9.4121  -0.0251   0.0934  (Å; length 9.413)
b =   4.5201  13.2521  -0.0031  (Å; length 14.002)
c =   0.1848   0.0033  15.4854  (Å; length 15.486)
element  fractional position   moment (μB)
V        0.4879 0.9802 0.4491  +2.42
V        0.3669 0.1870 0.4003  -2.18
V        0.2322 0.0061 0.5862  -2.64
V        0.1195 0.3438 0.5721  -2.66
V        0.9781 0.5156 0.3598  -2.18
V        0.8955 0.1906 0.4060  -2.65
V        0.5757 0.3044 0.5890  -2.64
V        0.3464 0.6824 0.5846  +2.63
V        0.2975 0.8269 0.4230  -2.60
V        0.6494 0.6805 0.4046  +2.67
V        0.0252 0.6627 0.5876  -2.57
V        0.7608 0.0209 0.5789  -2.69

### Limits

An order is the lowest only among the collinear ones that were tried, and on the one state of the open shells that they started from. Any temperature is for classical spins with fitted couplings. For an open f shell that isn't half filled, those leave out the shell's large anisotropy, and the temperature is no prediction.

## The Hubbard U of SrVPo3, polymorph S26

Semilocal functionals spread the electrons of a partly filled d or f shell too far, because each electron partly repels itself. DFT+U adds a penalty on fractional occupations of that shell, and its strength U has to come from somewhere. Here it is calculated in two ways, in VASP 6.6.1 with r²SCAN.

The structure is polymorph S26. These are its lattice vectors in Å, and its atoms with their fractional coordinates:

```
   9.6181    0.0493    0.0086
   4.7244   13.8253   -0.0403
   0.0565    0.0193   14.9159
1 V 0.4745 0.0049 0.4087
2 V 0.5606 0.1819 0.4191
3 V 0.2898 0.9766 0.5761
4 V 0.9972 0.3719 0.5810
5 V 0.9807 0.5092 0.4056
6 V 0.8265 0.1809 0.4204
7 V 0.6023 0.2627 0.5694
8 V 0.4208 0.7189 0.5774
9 V 0.3043 0.8331 0.3942
10 V 0.6326 0.6815 0.4027
11 V 0.9526 0.6297 0.5836
12 V 0.7185 0.0770 0.5848
13 Sr 0.7434 0.0061 0.1872
14 Sr 0.2272 0.0110 0.1808
15 Sr 0.8899 0.1760 0.8240
16 Sr 0.0846 0.8435 0.8097
17 Sr 0.0535 0.3453 0.1847
18 Sr 0.5576 0.3402 0.1882
19 Sr 0.2265 0.5056 0.8038
20 Sr 0.4109 0.1751 0.8114
21 Sr 0.3953 0.6684 0.1870
22 Sr 0.9183 0.6746 0.1876
23 Sr 0.5592 0.8431 0.8151
24 Sr 0.7415 0.5070 0.8091
25 Po 0.4843 0.0057 0.0071
26 Po 0.3189 0.8401 0.0017
27 Po 0.9099 0.1823 0.5980
28 Po 0.1308 0.8453 0.5628
29 Po 0.0352 0.3016 0.4122
30 Po 0.1677 0.0361 0.4077
31 Po 0.0925 0.8397 0.2534
32 Po 0.8897 0.1782 0.2301
33 Po 0.2359 0.0171 0.7576
34 Po 0.7429 0.9992 0.7508
35 Po 0.1560 0.1791 0.0005
36 Po 0.9894 0.0007 0.0021
37 Po 0.8120 0.3485 0.0052
38 Po 0.6434 0.1673 0.0000
39 Po 0.1971 0.4732 0.5464
40 Po 0.4051 0.1503 0.5650
41 Po 0.3752 0.6349 0.4215
42 Po 0.5859 0.3594 0.4145
43 Po 0.4088 0.1655 0.2656
44 Po 0.2158 0.4946 0.2629
45 Po 0.5633 0.3444 0.7400
46 Po 0.0684 0.3348 0.7600
47 Po 0.4800 0.5048 0.0015
48 Po 0.3137 0.3391 0.9994
49 Po 0.1566 0.6667 0.0007
50 Po 0.9819 0.5128 0.9973
51 Po 0.5758 0.8460 0.5463
52 Po 0.7490 0.5333 0.5516
53 Po 0.7813 0.9991 0.4189
54 Po 0.9204 0.7092 0.4147
55 Po 0.7436 0.5266 0.2673
56 Po 0.5438 0.8441 0.2769
57 Po 0.9004 0.6870 0.7576
58 Po 0.4080 0.6690 0.7554
59 Po 0.8210 0.8398 0.0007
60 Po 0.6459 0.6813 0.0059
```

### The U that matches a hybrid functional

A hybrid functional removes part of the same self-interaction error as a U does, with no parameter for each element. So one way to fix U is to ask at which value r²SCAN+U leaves the same moment on the open shell as HSE06 does. That moment measures how far the shell's electrons are shared with its neighbours. All these runs have the cell of 60 atoms, a 1×1×1 k-mesh and a cutoff of 500 eV, so that they can be compared directly. The U has Dudarev's form, in which it stands for U − J. The runs at U = 0, 6 eV start from free atoms, like that at 4, as not every step away from it settled. Any other run, and HSE06, goes on from its orbitals. The inputs shown are excerpts, and the cycles shown are the last start's last. HSE06 has PRECFOCK = Fast. In the tables of moments, ion 1 is V, ion 2 is V, ion 3 is V, ion 4 is V, ion 5 is V, ion 6 is V, ion 7 is V, ion 8 is V, ion 9 is V, ion 10 is V, ion 11 is V, ion 12 is V.

#### r²SCAN+U at U = 0 eV

```
DAV:  21    -0.260905617827E+04   -0.12662E-02   -0.33476E-03  2085   0.261E-01    0.291E-01
DAV:  22    -0.260905661118E+04   -0.43290E-03   -0.20327E-03  1920   0.200E-01
   1 F= -.26090566E+04 E0= -.26090467E+04  d E =-.198735E-01  mag=    20.0015

 magnetization (x)
# of ion       s       p       d       f       tot
    1        0.015   0.016   2.188   0.000   2.220
    2        0.000   0.004   0.142   0.000   0.146
    3        0.016   0.011   2.062   0.000   2.090
    4        0.017   0.010   2.017  -0.000   2.044
    5        0.013   0.015   2.030  -0.000   2.057
    6        0.011   0.008   1.572  -0.000   1.591
    7       -0.011  -0.007  -1.508   0.000  -1.526
    8        0.016   0.011   2.047   0.000   2.074
    9        0.013   0.015   2.055   0.000   2.084
   10        0.015   0.012   2.176  -0.000   2.203
   11        0.018   0.011   2.026   0.000   2.055
   12        0.015   0.008   1.744  -0.000   1.766
```

| Spin | Highest filled level (eV) | Lowest empty level (eV) |
| --- | --- | --- |
| 1 | 3.2179 | 3.4433 |
| 2 | 3.0427 | 3.7517 |

The gap is 3.4433 − (3.2179) = 0.2254 eV.

#### r²SCAN+U at U = 2 eV

```
DAV:  31    -0.259388347237E+04   -0.98830E-04   -0.49560E-04  2130   0.543E-02    0.768E-02
DAV:  32    -0.259388352459E+04   -0.52226E-04   -0.34807E-04  1845   0.692E-02
   1 F= -.25938835E+04 E0= -.25938744E+04  d E =-.182118E-01  mag=    20.0029

 magnetization (x)
# of ion       s       p       d       f       tot
    1        0.015   0.016   2.278   0.000   2.309
    2       -0.001   0.002  -0.007   0.000  -0.006
    3        0.016   0.011   2.138   0.000   2.165
    4        0.017   0.011   2.074  -0.000   2.102
    5        0.014   0.014   2.140  -0.000   2.167
    6        0.014   0.011   1.894  -0.000   1.919
    7       -0.014  -0.012  -1.838   0.000  -1.864
    8        0.017   0.010   2.091   0.000   2.118
    9        0.014   0.014   2.123   0.000   2.151
   10        0.014   0.012   2.282  -0.000   2.308
   11        0.018   0.010   2.068   0.000   2.097
   12        0.016   0.009   1.945  -0.000   1.970
```

| Spin | Highest filled level (eV) | Lowest empty level (eV) |
| --- | --- | --- |
| 1 | 3.1153 | 3.3369 |
| 2 | 3.0105 | 3.7732 |

The gap is 3.3369 − (3.1153) = 0.2216 eV.

#### r²SCAN+U at U = 4 eV

```
ENCUT = 500
LASPH = True
LMAXMIX = 6
EDIFF = 0.0006000000000000001
ISMEAR = 0
SIGMA = 0.1
ISPIN = 2
LDAU = True
LDAUTYPE = 2
LDAUL = 2 -1 -1
LDAUU = 4 0 0
LDAUJ = 0 0 0
METAGGA = R2SCAN
ISTART = 0
ICHARG = 2
```

```
DAV:  35    -0.258078131025E+04   -0.10311E-02   -0.49418E-03  2370   0.188E-01    0.685E-02
DAV:  36    -0.258078174641E+04   -0.43616E-03   -0.86574E-04  1740   0.142E-01
   1 F= -.25807817E+04 E0= -.25807622E+04  d E =-.391371E-01  mag=    20.0758

 magnetization (x)
# of ion       s       p       d       f       tot
    1        0.014   0.016   2.357   0.000   2.387
    2       -0.003  -0.000  -0.141   0.000  -0.144
    3        0.016   0.012   2.288   0.000   2.317
    4        0.018   0.011   2.162   0.000   2.191
    5        0.014   0.013   2.297  -0.000   2.324
    6        0.016   0.013   2.081  -0.000   2.110
    7       -0.017  -0.015  -2.039   0.000  -2.071
    8        0.017   0.010   2.162   0.000   2.189
    9        0.014   0.013   2.177   0.000   2.204
   10        0.015   0.011   2.357  -0.000   2.384
   11        0.019   0.011   2.118   0.000   2.148
   12        0.018   0.011   2.083  -0.000   2.111
```

| Spin | Highest filled level (eV) | Lowest empty level (eV) |
| --- | --- | --- |
| 1 | 3.0906 | 3.2464 |
| 2 | 3.0463 | 3.7687 |

The gap is 3.2464 − (3.0906) = 0.1558 eV.

#### r²SCAN+U at U = 6 eV

```
DAV:  55    -0.256940893099E+04   -0.79795E-03   -0.36714E-03  2250   0.156E-01    0.973E-02
DAV:  56    -0.256940887711E+04    0.53879E-04   -0.17440E-04  1575   0.916E-02
   1 F= -.25694089E+04 E0= -.25693863E+04  d E =-.451368E-01  mag=    20.0615

 magnetization (x)
# of ion       s       p       d       f       tot
    1        0.014   0.015   2.407   0.000   2.437
    2       -0.005  -0.004  -0.374   0.000  -0.383
    3        0.015   0.010   2.091   0.000   2.117
    4        0.018   0.012   2.307   0.000   2.338
    5        0.014   0.012   2.404  -0.000   2.430
    6        0.017   0.013   2.241  -0.000   2.271
    7       -0.018  -0.018  -2.203  -0.000  -2.240
    8        0.016   0.010   2.318   0.000   2.345
    9        0.014   0.012   2.350   0.000   2.376
   10        0.015   0.009   2.419  -0.000   2.442
   11        0.019   0.011   2.254   0.000   2.285
   12        0.019   0.011   2.217  -0.000   2.246
```

| Spin | Highest filled level (eV) | Lowest empty level (eV) |
| --- | --- | --- |
| 1 | 3.1085 | 3.2587 |
| 2 | 3.0465 | 3.7263 |

The gap is 3.2587 − (3.1085) = 0.1502 eV.

#### HSE06

```
ENCUT = 500
LASPH = True
LMAXMIX = 6
EDIFF = 0.0006000000000000001
ISMEAR = 0
SIGMA = 0.1
ISPIN = 2
GGA = PE
LHFCALC = True
HFSCREEN = 0.20787
PRECFOCK = Fast
ISTART = 1
ICHARG = 0
```

```
DAV:  41    -0.413742959286E+03   -0.64705E-03   -0.13963E-03  1728   0.122E-01    0.265E-01
DAV:  42    -0.413743527741E+03   -0.56846E-03   -0.11188E-03  1792   0.118E-01
   1 F= -.41374353E+03 E0= -.41374353E+03  d E =-.200834E-07  mag=    20.0000

 magnetization (x)
# of ion       s       p       d       f       tot
    1        0.011   0.014   2.270   0.000   2.295
    2       -0.001   0.003   0.032   0.000   0.034
    3        0.012   0.009   2.074   0.000   2.095
    4        0.013   0.009   2.053  -0.000   2.076
    5        0.010   0.012   1.994  -0.000   2.016
    6        0.011   0.009   1.852  -0.000   1.871
    7       -0.011  -0.010  -1.806   0.000  -1.826
    8        0.013   0.008   2.063   0.000   2.083
    9        0.010   0.013   2.097   0.000   2.120
   10        0.011   0.012   2.272  -0.000   2.295
   11        0.014   0.008   2.027   0.000   2.049
   12        0.012   0.007   1.897  -0.000   1.915
```

| Spin | Highest filled level (eV) | Lowest empty level (eV) |
| --- | --- | --- |
| 1 | 2.8802 | 3.6540 |
| 2 | 2.8314 | 3.8541 |

The gap is 3.6540 − (2.8802) = 0.7738 eV.

#### Matching

HSE06's gap is 0.7738 eV, and the scan's gaps run from 0.1502 to 0.2254 eV. No two neighbouring runs with a gap and HSE06's spin state lie on either side of it, so the gap fixes no U.

V's mean moment is 1.8697 μB in HSE06, and 1.7972 and 1.9065 at U = 0 and 2 eV. So U = 0 + 2 × (1.8697 − 1.7972) / (1.9065 − 1.7972) = 1.33 eV. Atom by atom the same working gives 1.82, 1.63, 0.32, 1.26, none, 1.74, 1.81, 0.73, 1.24, 1.81, 0.05, 1.52, and those that match have a standard deviation of 0.60 eV. The moment changes by 0.0546 μB per eV there, so its last printed digit is worth 0.02 eV. In quadrature these give ± 0.60 eV, which is numerical only.

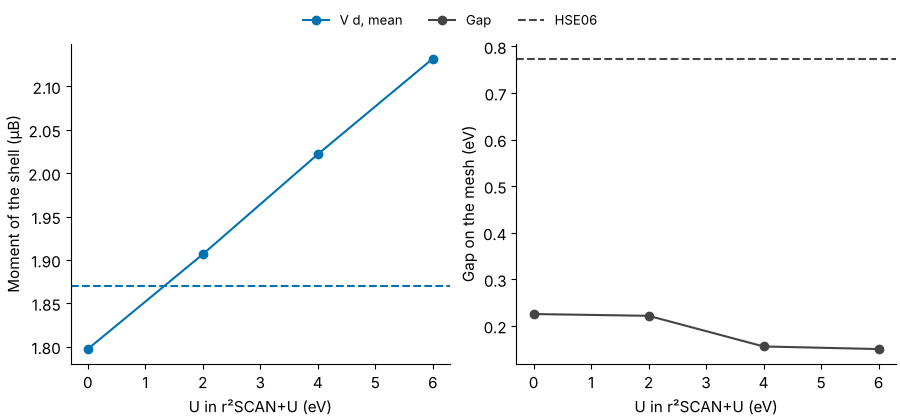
The open shell's moment (left) and the gap (right) in r²SCAN+U against U. The dashed lines are HSE06's values on the same cell and k-mesh.

### Linear response

The exact energy is straight between whole numbers of electrons, and a semilocal functional's is curved. DFT+U assumes that the same should hold for one shell. Linear response measures that curvature. The levels of one atom's shell are lowered by a small amount α, and the shell's electrons N are counted. With the density held the answer is χ₀ = dN/dα, which comes from the orbitals mixing anew, and in a metal also from their refilling. Once the density is self-consistent it is χ, which the electrons' repulsion has made smaller. Then U = 1/χ − 1/χ₀. In VASP the shift is LDAUTYPE = 3, whose LDAUU and LDAUJ lower the two spins' levels. It can't be joined with a U, so the state that answers is plain r²SCAN's. A meta-GGA's potential depends on the kinetic-energy density too, so that is held along with the density. The occupation matrices are held with them, which is why the bare count is read from the table of charges. Only the shifted atom's own answer is inverted, and not the matrix over all sites.

#### V (atom 1), in a cell of 60 atoms

The cell is the primitive one, which puts the shifted atom's nearest image 9.62 Å away, and the k-mesh is 2×1×1. The shifted atom is made a species of its own, so these outputs number the ions anew, with it as ion 1. Of the other V, ion 50 lies 2.97 Å from it, ion 51 lies 3.16 Å from it, ion 52 lies 6.34 Å from it, ion 53 lies 7.28 Å from it, ion 54 lies 4.88 Å from it, ion 55 lies 4.95 Å from it, ion 56 lies 5.05 Å from it, ion 57 lies 3.42 Å from it, ion 58 lies 4.46 Å from it, ion 59 lies 6.45 Å from it, ion 60 lies 3.9 Å from it.

The main lines of the ground state's input and its cycles, both from its last start if it needed several, the shell's occupation matrix for each spin, and the charges and moments:

```
ENCUT = 500
LASPH = True
LMAXMIX = 6
EDIFF = 1.2e-06
ISMEAR = 0
SIGMA = 0.03
ISPIN = 2
METAGGA = R2SCAN
LDAU = True
LDAUTYPE = 3
LDAUL = 2 -1 -1 2
LDAUU = 0 0 0 0
LDAUJ = 0 0 0 0
ISTART = 0
ICHARG = 2
```

```
       N       E                     dE             d eps       ncg     rms          rms(c)
DAV:   1     0.315904961882E+05    0.31590E+05   -0.31693E+05  5328   0.449E+03
DAV:   2     0.895869504264E+04   -0.22632E+05   -0.21796E+05  5792   0.187E+03
DAV:   3     0.173721162859E+03   -0.87850E+04   -0.85801E+04  6808   0.956E+02
DAV:   4    -0.235678380235E+04   -0.25305E+04   -0.24317E+04  8448   0.582E+02
DAV:   5    -0.281740457076E+04   -0.46062E+03   -0.43669E+03  8448   0.246E+02
DAV:   6    -0.290243377441E+04   -0.85029E+02   -0.81867E+02  8448   0.126E+02    0.180E+02
DAV:   7    -0.259018662700E+04    0.31225E+03   -0.40014E+02  6776   0.880E+01    0.300E+01
DAV:   8    -0.260625332088E+04   -0.16067E+02   -0.14271E+02  8256   0.505E+01    0.284E+01
DAV:   9    -0.260843703029E+04   -0.21837E+01   -0.48556E+01  7880   0.295E+01    0.264E+01
DAV:  10    -0.260926325159E+04   -0.82622E+00   -0.14067E+01  7960   0.138E+01    0.197E+01
DAV:  11    -0.260957324242E+04   -0.30999E+00   -0.52595E+00  8128   0.788E+00    0.175E+01
DAV:  12    -0.261006311221E+04   -0.48987E+00   -0.38469E+00  7880   0.645E+00    0.105E+01
DAV:  13    -0.261012086040E+04   -0.57748E-01   -0.37955E+00  7328   0.671E+00    0.657E+00
DAV:  14    -0.261033592361E+04   -0.21506E+00   -0.11047E+00  7816   0.378E+00    0.707E+00
DAV:  15    -0.261043688728E+04   -0.10096E+00   -0.26143E-01  7728   0.220E+00    0.398E+00
DAV:  16    -0.261052643257E+04   -0.89545E-01   -0.24130E-01  7432   0.231E+00    0.233E+00
DAV:  17    -0.261055616777E+04   -0.29735E-01   -0.13061E-01  7592   0.147E+00    0.256E+00
DAV:  18    -0.261057574247E+04   -0.19575E-01   -0.38634E-02  7760   0.809E-01    0.175E+00
DAV:  19    -0.261059187605E+04   -0.16134E-01   -0.26661E-02  7448   0.676E-01    0.983E-01
DAV:  20    -0.261060426965E+04   -0.12394E-01   -0.30446E-02  7336   0.672E-01    0.957E-01
DAV:  21    -0.261060923895E+04   -0.49693E-02   -0.14617E-02  7704   0.447E-01    0.612E-01
DAV:  22    -0.261061290221E+04   -0.36633E-02   -0.83420E-03  7288   0.342E-01    0.314E-01
DAV:  23    -0.261061507211E+04   -0.21699E-02   -0.57502E-03  7392   0.240E-01    0.271E-01
DAV:  24    -0.261061615216E+04   -0.10800E-02   -0.25133E-03  7280   0.191E-01    0.175E-01
DAV:  25    -0.261061659687E+04   -0.44471E-03   -0.13870E-03  7184   0.130E-01    0.966E-02
DAV:  26    -0.261061681807E+04   -0.22120E-03   -0.55906E-04  7184   0.928E-02    0.767E-02
DAV:  27    -0.261061690994E+04   -0.91864E-04   -0.26871E-04  6848   0.608E-02    0.466E-02
DAV:  28    -0.261061695175E+04   -0.41813E-04   -0.98063E-05  6024   0.363E-02    0.357E-02
DAV:  29    -0.261061697685E+04   -0.25100E-04   -0.78405E-05  6288   0.339E-02    0.291E-02
DAV:  30    -0.261061699197E+04   -0.15125E-04   -0.37164E-05  5504   0.221E-02    0.145E-02
DAV:  31    -0.261061699664E+04   -0.46646E-05   -0.11273E-05  4128   0.136E-02    0.130E-02
DAV:  32    -0.261061699853E+04   -0.18927E-05   -0.61555E-06  3840   0.980E-03    0.126E-02
DAV:  33    -0.261061699878E+04   -0.25099E-06   -0.28097E-06  3424   0.882E-03
   1 F= -.26106170E+04 E0= -.26106170E+04  d E =-.351271E-04  mag=    19.9997
```

```
spin component  1
  0.6115  0.0372  0.0117  0.0415  0.0597
  0.0372  0.1791 -0.0153 -0.0266  0.0078
  0.0117 -0.0153  0.5728  0.0295  0.2134
  0.0415 -0.0266  0.0295  0.6994 -0.0178
  0.0597  0.0078  0.2134 -0.0178  0.3732
spin component  2
  0.0337 -0.0024  0.0057 -0.0006 -0.0149
 -0.0024  0.0783  0.0013  0.0044 -0.0015
  0.0057  0.0013  0.0348 -0.0017 -0.0366
 -0.0006  0.0044 -0.0017  0.0192  0.0015
 -0.0149 -0.0015 -0.0366  0.0015  0.0810
```

```
 total charge
# of ion       s       p       d       f       tot
    1        2.046   5.955   2.661   0.002  10.664
   50        2.074   5.998   2.607   0.004  10.684
   51        2.056   5.956   2.656   0.003  10.671
   52        2.057   5.958   2.654   0.003  10.672
   53        2.049   5.962   2.610   0.002  10.623
   54        2.060   5.972   2.624   0.003  10.660
   55        2.069   5.981   2.621   0.004  10.674
   56        2.059   5.959   2.649   0.003  10.670
   57        2.049   5.961   2.638   0.003  10.651
   58        2.047   5.956   2.654   0.002  10.659
   59        2.062   5.957   2.654   0.003  10.675
   60        2.067   5.974   2.638   0.004  10.682

 magnetization (x)
# of ion       s       p       d       f       tot
    1        0.016   0.016   2.173   0.000   2.205
   50        0.001   0.004   0.181   0.000   0.186
   51        0.016   0.012   2.079   0.000   2.107
   52        0.017   0.010   2.027  -0.000   2.054
   53        0.013   0.014   2.000  -0.000   2.027
   54        0.011   0.008   1.566  -0.000   1.584
   55       -0.011  -0.007  -1.519   0.000  -1.537
   56        0.017   0.011   2.050   0.000   2.077
   57        0.014   0.015   2.067   0.000   2.095
   58        0.015   0.014   2.147  -0.000   2.176
   59        0.018   0.010   2.038   0.000   2.066
   60        0.015   0.007   1.760  -0.000   1.781
```

The two traces add to 2.4360 + 0.2470 = 2.6830 d electrons. The table of charges is a slightly different projection, and has 2.661. A run with the density held has this input, and a self-consistent one ICHARG = 1 in place of 11:

```
ENCUT = 500
LASPH = True
LMAXMIX = 6
EDIFF = 1.2e-06
ISMEAR = 0
SIGMA = 0.03
ISPIN = 2
METAGGA = R2SCAN
LDAU = True
LDAUTYPE = 3
LDAUL = 2 -1 -1 2
LDAUU = 0.1 0.0 0.0 0.0
LDAUJ = 0.1 0.0 0.0 0.0
ISTART = 1
ICHARG = 11
```

With the density held, and LDAUU = 0 and LDAUJ = 0, which should give back the ground state:

```
DAV:   5    -0.261061699857E+04   -0.42899E-07   -0.41842E-07  2688   0.372E-03
DAV:   6    -0.261061699861E+04   -0.33178E-07   -0.33416E-07  2688   0.420E-03
   1 F= -.26106170E+04 E0= -.26106170E+04  d E =-.350804E-04  mag=    19.9997

 total charge
# of ion       s       p       d       f       tot
    1        2.046   5.955   2.661   0.002  10.664
   50        2.074   5.998   2.607   0.004  10.684
   51        2.056   5.956   2.656   0.003  10.671
   52        2.057   5.958   2.654   0.003  10.671
   53        2.049   5.962   2.610   0.002  10.623
   54        2.060   5.972   2.624   0.003  10.660
   55        2.069   5.981   2.621   0.004  10.674
   56        2.059   5.959   2.649   0.003  10.670
   57        2.049   5.961   2.638   0.003  10.651
   58        2.047   5.956   2.654   0.002  10.659
   59        2.062   5.957   2.654   0.003  10.675
   60        2.067   5.974   2.638   0.004  10.682

 magnetization (x)
# of ion       s       p       d       f       tot
    1        0.016   0.016   2.173   0.000   2.205
   50        0.001   0.004   0.181   0.000   0.186
   51        0.016   0.012   2.079   0.000   2.107
   52        0.017   0.010   2.027  -0.000   2.054
   53        0.013   0.014   2.000  -0.000   2.027
   54        0.011   0.008   1.566  -0.000   1.584
   55       -0.011  -0.007  -1.519   0.000  -1.537
   56        0.017   0.011   2.050   0.000   2.077
   57        0.014   0.015   2.067   0.000   2.095
   58        0.015   0.014   2.147  -0.000   2.176
   59        0.018   0.010   2.038   0.000   2.066
   60        0.015   0.007   1.760  -0.000   1.781
```

With the density held, and LDAUU = 0.1 and LDAUJ = 0.1:

```
DAV:   5    -0.261088787335E+04   -0.26444E-06   -0.26454E-06  2904   0.746E-03
DAV:   6    -0.261088787349E+04   -0.13135E-06   -0.13033E-06  2832   0.519E-03
   1 F= -.26108879E+04 E0= -.26108879E+04  d E =-.280775E-04  mag=    19.9997

 total charge
# of ion       s       p       d       f       tot
    1        2.046   5.955   2.712   0.002  10.715
   50        2.074   5.998   2.604   0.004  10.681
   51        2.056   5.956   2.654   0.003  10.669
   52        2.057   5.958   2.653   0.003  10.671
   53        2.049   5.962   2.609   0.002  10.622
   54        2.060   5.972   2.623   0.003  10.659
   55        2.069   5.981   2.620   0.004  10.674
   56        2.059   5.959   2.646   0.003  10.667
   57        2.049   5.961   2.635   0.003  10.649
   58        2.047   5.956   2.651   0.002  10.656
   59        2.062   5.957   2.653   0.003  10.675
   60        2.067   5.974   2.636   0.004  10.680

 magnetization (x)
# of ion       s       p       d       f       tot
    1        0.016   0.016   2.208   0.000   2.240
   50        0.001   0.004   0.178   0.000   0.183
   51        0.016   0.012   2.078   0.000   2.106
   52        0.016   0.010   2.026  -0.000   2.053
   53        0.013   0.014   1.999  -0.000   2.027
   54        0.011   0.008   1.565  -0.000   1.584
   55       -0.011  -0.007  -1.520   0.000  -1.537
   56        0.017   0.011   2.047   0.000   2.074
   57        0.014   0.015   2.065   0.000   2.093
   58        0.015   0.014   2.144  -0.000   2.173
   59        0.018   0.010   2.038   0.000   2.066
   60        0.015   0.007   1.758  -0.000   1.780
```

With the density held, and LDAUU = -0.1 and LDAUJ = -0.1:

```
DAV:   5    -0.261035131268E+04   -0.28819E-06   -0.28823E-06  2904   0.768E-03
DAV:   6    -0.261035131281E+04   -0.13283E-06   -0.13260E-06  2824   0.515E-03
   1 F= -.26103513E+04 E0= -.26103513E+04  d E =-.458277E-04  mag=    19.9997

 total charge
# of ion       s       p       d       f       tot
    1        2.046   5.955   2.609   0.002  10.612
   50        2.074   5.998   2.610   0.004  10.687
   51        2.056   5.956   2.658   0.003  10.673
   52        2.057   5.958   2.655   0.003  10.672
   53        2.049   5.962   2.611   0.002  10.624
   54        2.060   5.972   2.626   0.003  10.661
   55        2.069   5.981   2.621   0.004  10.675
   56        2.059   5.959   2.652   0.003  10.673
   57        2.049   5.961   2.641   0.003  10.654
   58        2.047   5.956   2.657   0.002  10.662
   59        2.062   5.957   2.654   0.003  10.675
   60        2.067   5.974   2.639   0.004  10.684

 magnetization (x)
# of ion       s       p       d       f       tot
    1        0.016   0.016   2.137   0.000   2.168
   50        0.001   0.004   0.184   0.000   0.189
   51        0.016   0.012   2.081   0.000   2.109
   52        0.017   0.010   2.028  -0.000   2.055
   53        0.013   0.014   2.001  -0.000   2.028
   54        0.011   0.008   1.567  -0.000   1.585
   55       -0.011  -0.007  -1.519   0.000  -1.537
   56        0.017   0.011   2.052   0.000   2.080
   57        0.014   0.015   2.070   0.000   2.098
   58        0.015   0.014   2.150  -0.000   2.179
   59        0.018   0.010   2.038   0.000   2.066
   60        0.015   0.007   1.761  -0.000   1.783
```

Self-consistent, with LDAUU = 0.1 and LDAUJ = 0.1:

```
DAV:   9    -0.261088574270E+04    0.27649E-08   -0.53296E-07  2904   0.499E-03    0.240E-03
DAV:  10    -0.261088574277E+04   -0.67987E-07   -0.37779E-07  2800   0.402E-03
   1 F= -.26108857E+04 E0= -.26108857E+04  d E =-.344292E-04  mag=    20.0000

spin component  1
  0.6139  0.0374  0.0113  0.0410  0.0598
  0.0374  0.1806 -0.0153 -0.0266  0.0078
  0.0113 -0.0153  0.5745  0.0293  0.2132
  0.0410 -0.0266  0.0293  0.7011 -0.0179
  0.0598  0.0078  0.2132 -0.0179  0.3747
spin component  2
  0.0337 -0.0024  0.0057 -0.0006 -0.0150
 -0.0024  0.0784  0.0013  0.0044 -0.0015
  0.0057  0.0013  0.0349 -0.0017 -0.0367
 -0.0006  0.0044 -0.0017  0.0192  0.0015
 -0.0150 -0.0015 -0.0367  0.0015  0.0812
```

The traces are 2.4448 + 0.2474 = 2.6922.

Self-consistent, with LDAUU = -0.1 and LDAUJ = -0.1:

```
DAV:   9    -0.261034918033E+04   -0.15926E-06   -0.50338E-07  2832   0.487E-03    0.224E-03
DAV:  10    -0.261034918038E+04   -0.44995E-07   -0.39310E-07  2784   0.395E-03
   1 F= -.26103492E+04 E0= -.26103492E+04  d E =-.357197E-04  mag=    20.0000

spin component  1
  0.6091  0.0371  0.0121  0.0420  0.0596
  0.0371  0.1776 -0.0151 -0.0265  0.0077
  0.0121 -0.0151  0.5711  0.0298  0.2136
  0.0420 -0.0265  0.0298  0.6976 -0.0176
  0.0596  0.0077  0.2136 -0.0176  0.3717
spin component  2
  0.0336 -0.0024  0.0057 -0.0006 -0.0149
 -0.0024  0.0781  0.0013  0.0043 -0.0015
  0.0057  0.0013  0.0348 -0.0017 -0.0366
 -0.0006  0.0043 -0.0017  0.0192  0.0015
 -0.0149 -0.0015 -0.0366  0.0015  0.0808
```

The traces are 2.4271 + 0.2465 = 2.6736.

With the density held, and LDAUU = 0.05 and LDAUJ = 0.05:

```
DAV:   5    -0.261075179048E+04   -0.16135E-06   -0.16121E-06  2784   0.691E-03
DAV:   6    -0.261075179060E+04   -0.12061E-06   -0.12061E-06  2744   0.487E-03
   1 F= -.26107518E+04 E0= -.26107518E+04  d E =-.312238E-04  mag=    19.9997

 total charge
# of ion       s       p       d       f       tot
    1        2.046   5.955   2.686   0.002  10.690
   50        2.074   5.998   2.606   0.004  10.682
   51        2.056   5.956   2.655   0.003  10.670
   52        2.057   5.958   2.654   0.003  10.671
   53        2.049   5.962   2.609   0.002  10.623
   54        2.060   5.972   2.624   0.003  10.660
   55        2.069   5.981   2.620   0.004  10.674
   56        2.059   5.959   2.648   0.003  10.668
   57        2.049   5.961   2.637   0.003  10.650
   58        2.047   5.956   2.653   0.002  10.657
   59        2.062   5.957   2.654   0.003  10.675
   60        2.067   5.974   2.637   0.004  10.681

 magnetization (x)
# of ion       s       p       d       f       tot
    1        0.016   0.016   2.191   0.000   2.222
   50        0.001   0.004   0.179   0.000   0.184
   51        0.016   0.012   2.078   0.000   2.106
   52        0.016   0.010   2.027  -0.000   2.054
   53        0.013   0.014   2.000  -0.000   2.027
   54        0.011   0.008   1.565  -0.000   1.584
   55       -0.011  -0.007  -1.519   0.000  -1.537
   56        0.017   0.011   2.048   0.000   2.076
   57        0.014   0.015   2.066   0.000   2.094
   58        0.015   0.014   2.146  -0.000   2.174
   59        0.018   0.010   2.038   0.000   2.066
   60        0.015   0.007   1.759  -0.000   1.781
```

With the density held, and LDAUU = -0.05 and LDAUJ = -0.05:

```
DAV:   5    -0.261048350256E+04   -0.17462E-06   -0.17445E-06  2760   0.708E-03
DAV:   6    -0.261048350268E+04   -0.12934E-06   -0.12942E-06  2760   0.500E-03
   1 F= -.26104835E+04 E0= -.26104835E+04  d E =-.398546E-04  mag=    19.9997

 total charge
# of ion       s       p       d       f       tot
    1        2.046   5.955   2.635   0.002  10.638
   50        2.074   5.998   2.609   0.004  10.685
   51        2.056   5.956   2.657   0.003  10.672
   52        2.057   5.958   2.654   0.003  10.672
   53        2.049   5.962   2.610   0.002  10.624
   54        2.060   5.972   2.625   0.003  10.661
   55        2.069   5.981   2.621   0.004  10.674
   56        2.059   5.959   2.650   0.003  10.671
   57        2.049   5.961   2.639   0.003  10.653
   58        2.047   5.956   2.656   0.002  10.660
   59        2.062   5.957   2.654   0.003  10.675
   60        2.067   5.974   2.639   0.004  10.683

 magnetization (x)
# of ion       s       p       d       f       tot
    1        0.016   0.016   2.155   0.000   2.187
   50        0.001   0.004   0.182   0.000   0.187
   51        0.016   0.012   2.080   0.000   2.108
   52        0.017   0.010   2.027  -0.000   2.054
   53        0.013   0.014   2.001  -0.000   2.028
   54        0.011   0.008   1.566  -0.000   1.585
   55       -0.011  -0.007  -1.519   0.000  -1.537
   56        0.017   0.011   2.051   0.000   2.078
   57        0.014   0.015   2.068   0.000   2.097
   58        0.015   0.014   2.149  -0.000   2.177
   59        0.018   0.010   2.038   0.000   2.066
   60        0.015   0.007   1.760  -0.000   1.782
```

Self-consistent, with LDAUU = 0.05 and LDAUJ = 0.05:

```
DAV:   9    -0.261075125516E+04    0.13446E-07   -0.34300E-07  2784   0.387E-03    0.163E-03
DAV:  10    -0.261075125519E+04   -0.30792E-07   -0.28320E-07  2696   0.337E-03
   1 F= -.26107513E+04 E0= -.26107512E+04  d E =-.347371E-04  mag=    20.0000

spin component  1
  0.6127  0.0373  0.0115  0.0413  0.0598
  0.0373  0.1798 -0.0153 -0.0266  0.0078
  0.0115 -0.0153  0.5737  0.0294  0.2133
  0.0413 -0.0266  0.0294  0.7002 -0.0178
  0.0598  0.0078  0.2133 -0.0178  0.3739
spin component  2
  0.0337 -0.0024  0.0057 -0.0006 -0.0149
 -0.0024  0.0784  0.0013  0.0044 -0.0015
  0.0057  0.0013  0.0349 -0.0017 -0.0367
 -0.0006  0.0044 -0.0017  0.0192  0.0015
 -0.0149 -0.0015 -0.0367  0.0015  0.0811
```

The traces are 2.4403 + 0.2473 = 2.6876.

Self-consistent, with LDAUU = -0.05 and LDAUJ = -0.05:

```
DAV:   9    -0.261048297381E+04   -0.11880E-06   -0.34168E-07  2776   0.376E-03    0.161E-03
DAV:  10    -0.261048297389E+04   -0.73924E-07   -0.27980E-07  2688   0.337E-03
   1 F= -.26104830E+04 E0= -.26104830E+04  d E =-.353756E-04  mag=    20.0000

spin component  1
  0.6103  0.0372  0.0119  0.0417  0.0596
  0.0372  0.1784 -0.0152 -0.0265  0.0078
  0.0119 -0.0152  0.5719  0.0297  0.2135
  0.0417 -0.0265  0.0297  0.6985 -0.0177
  0.0596  0.0078  0.2135 -0.0177  0.3724
spin component  2
  0.0337 -0.0024  0.0057 -0.0006 -0.0149
 -0.0024  0.0782  0.0013  0.0044 -0.0015
  0.0057  0.0013  0.0348 -0.0017 -0.0366
 -0.0006  0.0044 -0.0017  0.0192  0.0015
 -0.0149 -0.0015 -0.0366  0.0015  0.0809
```

The traces are 2.4315 + 0.2468 = 2.6783.

With the density held, and LDAUU = 0.1 and LDAUJ = -0.1:

```
DAV:   5    -0.261083845819E+04   -0.26354E-06   -0.26361E-06  2904   0.741E-03
DAV:   6    -0.261083845832E+04   -0.12794E-06   -0.12805E-06  2848   0.518E-03
   1 F= -.26108385E+04 E0= -.26108384E+04  d E =-.280775E-04  mag=    19.9997

 total charge
# of ion       s       p       d       f       tot
    1        2.046   5.955   2.696   0.002  10.699
   50        2.074   5.998   2.605   0.004  10.681
   51        2.056   5.956   2.654   0.003  10.669
   52        2.057   5.958   2.653   0.003  10.671
   53        2.049   5.962   2.609   0.002  10.622
   54        2.060   5.972   2.624   0.003  10.660
   55        2.069   5.981   2.620   0.004  10.674
   56        2.059   5.959   2.646   0.003  10.667
   57        2.049   5.961   2.635   0.003  10.649
   58        2.047   5.956   2.651   0.002  10.656
   59        2.062   5.957   2.653   0.003  10.675
   60        2.067   5.974   2.636   0.004  10.681

 magnetization (x)
# of ion       s       p       d       f       tot
    1        0.016   0.016   2.224   0.000   2.255
   50        0.001   0.004   0.178   0.000   0.183
   51        0.016   0.012   2.077   0.000   2.105
   52        0.016   0.010   2.026  -0.000   2.053
   53        0.013   0.014   1.999  -0.000   2.026
   54        0.011   0.008   1.565  -0.000   1.583
   55       -0.011  -0.007  -1.520   0.000  -1.538
   56        0.017   0.011   2.047   0.000   2.074
   57        0.014   0.015   2.064   0.000   2.093
   58        0.015   0.014   2.144  -0.000   2.173
   59        0.018   0.010   2.038   0.000   2.066
   60        0.015   0.007   1.758  -0.000   1.780
```

With the density held, and LDAUU = -0.1 and LDAUJ = 0.1:

```
DAV:   5    -0.261040072784E+04   -0.28912E-06   -0.28917E-06  2904   0.773E-03
DAV:   6    -0.261040072798E+04   -0.13565E-06   -0.13487E-06  2808   0.517E-03
   1 F= -.26104007E+04 E0= -.26104007E+04  d E =-.458277E-04  mag=    19.9997

 total charge
# of ion       s       p       d       f       tot
    1        2.046   5.955   2.625   0.002  10.628
   50        2.074   5.998   2.610   0.004  10.687
   51        2.056   5.956   2.658   0.003  10.673
   52        2.057   5.958   2.655   0.003  10.672
   53        2.049   5.962   2.611   0.002  10.624
   54        2.060   5.972   2.625   0.003  10.661
   55        2.069   5.981   2.621   0.004  10.674
   56        2.059   5.959   2.652   0.003  10.672
   57        2.049   5.961   2.641   0.003  10.654
   58        2.047   5.956   2.657   0.002  10.662
   59        2.062   5.957   2.654   0.003  10.675
   60        2.067   5.974   2.639   0.004  10.683

 magnetization (x)
# of ion       s       p       d       f       tot
    1        0.016   0.016   2.121   0.000   2.152
   50        0.001   0.004   0.184   0.000   0.189
   51        0.016   0.012   2.081   0.000   2.109
   52        0.017   0.010   2.028  -0.000   2.055
   53        0.013   0.014   2.001  -0.000   2.028
   54        0.011   0.008   1.567  -0.000   1.585
   55       -0.011  -0.007  -1.519   0.000  -1.537
   56        0.017   0.011   2.052   0.000   2.080
   57        0.014   0.015   2.070   0.000   2.098
   58        0.015   0.014   2.150  -0.000   2.179
   59        0.018   0.010   2.038   0.000   2.066
   60        0.015   0.007   1.761  -0.000   1.783
```

Self-consistent, with LDAUU = 0.1 and LDAUJ = -0.1:

```
DAV:   9    -0.261083812257E+04   -0.30751E-06   -0.12770E-06  3128   0.624E-03    0.435E-03
DAV:  10    -0.261083812300E+04   -0.42177E-06   -0.14076E-06  3208   0.515E-03
   1 F= -.26108381E+04 E0= -.26108381E+04  d E =-.327454E-04  mag=    20.0000

spin component  1
  0.6175  0.0377  0.0112  0.0403  0.0594
  0.0377  0.1851 -0.0157 -0.0264  0.0081
  0.0112 -0.0157  0.5772  0.0289  0.2115
  0.0403 -0.0264  0.0289  0.7033 -0.0181
  0.0594  0.0081  0.2115 -0.0181  0.3791
spin component  2
  0.0309 -0.0021  0.0053 -0.0005 -0.0135
 -0.0021  0.0726  0.0012  0.0040 -0.0014
  0.0053  0.0012  0.0325 -0.0015 -0.0340
 -0.0005  0.0040 -0.0015  0.0180  0.0013
 -0.0135 -0.0014 -0.0340  0.0013  0.0752
```

The traces are 2.4622 + 0.2292 = 2.6914.

Self-consistent, with LDAUU = -0.1 and LDAUJ = 0.1:

```
DAV:  10    -0.261040051843E+04   -0.12574E-05   -0.22360E-06  3496   0.547E-03    0.313E-03
DAV:  11    -0.261040051871E+04   -0.27471E-06   -0.92214E-07  2896   0.523E-03
   1 F= -.26104005E+04 E0= -.26104005E+04  d E =-.383154E-04  mag=    20.0000

spin component  1
  0.6047  0.0367  0.0123  0.0430  0.0600
  0.0367  0.1729 -0.0148 -0.0267  0.0075
  0.0123 -0.0148  0.5680  0.0303  0.2153
  0.0430 -0.0267  0.0303  0.6948 -0.0173
  0.0600  0.0075  0.2153 -0.0173  0.3670
spin component  2
  0.0369 -0.0028  0.0062 -0.0008 -0.0166
 -0.0028  0.0846  0.0013  0.0047 -0.0015
  0.0062  0.0013  0.0376 -0.0019 -0.0395
 -0.0008  0.0047 -0.0019  0.0206  0.0017
 -0.0166 -0.0015 -0.0395  0.0017  0.0875
```

The traces are 2.4074 + 0.2672 = 2.6746.

For shifts of ±0.1 eV, χ₀ = (2.712 − 2.609) / 0.2 = 0.51500 and χ = (2.6922 − 2.6736) / 0.2 = 0.09300 electrons per eV. So U = 1/χ − 1/χ₀ = 10.75 − 1.94 = 8.81 eV, which the rounding of the printed numbers leaves uncertain by 0.08.

The energy falls by Nα + χα²/2, so the last cycles' energies give the same quantities by another road: χ₀ = (2 × (-2610.6169986) − (-2610.8878735) − (-2610.3513128)) / 0.1² = 0.51891, and χ = (2 × (-2610.6169988) − (-2610.8857428) − (-2610.3491804)) / 0.1² = 0.09256. From these U = 8.88 eV.

For shifts of ±0.05 eV, χ₀ = (2.686 − 2.635) / 0.1 = 0.51000 and χ = (2.6876 − 2.6783) / 0.1 = 0.09300 electrons per eV. So U = 1/χ − 1/χ₀ = 10.75 − 1.96 = 8.79 eV, which the rounding of the printed numbers leaves uncertain by 0.15.

The energy falls by Nα + χα²/2, so the last cycles' energies give the same quantities by another road: χ₀ = (2 × (-2610.6169986) − (-2610.7517906) − (-2610.4835027)) / 0.05² = 0.51842, and χ = (2 × (-2610.6169988) − (-2610.7512552) − (-2610.4829739)) / 0.05² = 0.09261. From these U = 8.87 eV.

For Hund's J the two spins are counted apart. With the density held they are half the sum and half the difference of the charge and the moment.

| Run | Lowering of ↑ (eV) | Of ↓ (eV) | ↑ electrons | ↓ electrons |
| --- | --- | --- | --- | --- |
| bare | 0.1 | 0.1 | 2.4600 | 0.2520 |
| bare | -0.1 | -0.1 | 2.3730 | 0.2360 |
| bare | 0.1 | -0.1 | 2.4600 | 0.2360 |
| bare | -0.1 | 0.1 | 2.3730 | 0.2520 |
| screened | 0.1 | 0.1 | 2.4448 | 0.2474 |
| screened | -0.1 | -0.1 | 2.4271 | 0.2465 |
| screened | 0.1 | -0.1 | 2.4622 | 0.2292 |
| screened | -0.1 | 0.1 | 2.4074 | 0.2672 |

Half the sum of the two kinds of shift's slopes is the answer to ↑ alone, and half their difference that to ↓ alone. With a row for each spin that answers and a column for each that is shifted, χ₀ = [[0.4350, 0.0000], [0.0000, 0.0800]] and χ = [[0.1813, -0.0928], [-0.0927, 0.0973]]. Then f = χ⁻¹ − χ₀⁻¹ = [[8.48, 10.28], [10.28, 7.59]] eV, and J = (f↑↓ + f↓↑ − f↑↑ − f↓↓) / 4 = 1.12 eV. With no numerical error f↑↓ and f↓↑ would be equal. That formula weighs the two spins equally. Under opposite shifts they really change by a = 0.2740 and b = -0.1900 per eV, and with those weights J = −((f↑↑ − f↓↑)a + (f↑↓ − f↓↓)b) / (2(a − b)) = 1.08 eV. The latter is the one quoted, and moving the printed numbers at random by their rounding moves it by 0.034 eV.

#### V (atom 2), in a cell of 60 atoms

The cell is the primitive one, which puts the shifted atom's nearest image 9.62 Å away, and the k-mesh is 2×1×1. The shifted atom is made a species of its own, so these outputs number the ions anew, with it as ion 1. Of the other V, ion 50 lies 2.97 Å from it, ion 51 lies 5.13 Å from it, ion 52 lies 5.74 Å from it, ion 53 lies 6.04 Å from it, ion 54 lies 2.55 Å from it, ion 55 lies 2.63 Å from it, ion 56 lies 7.69 Å from it, ion 57 lies 6.36 Å from it, ion 58 lies 7.12 Å from it, ion 59 lies 7.6 Å from it, ion 60 lies 3.05 Å from it.

The main lines of the ground state's input and its cycles, both from its last start if it needed several, the shell's occupation matrix for each spin, and the charges and moments:

```
ENCUT = 500
LASPH = True
LMAXMIX = 6
EDIFF = 1.2e-06
ISMEAR = 0
SIGMA = 0.03
ISPIN = 2
METAGGA = R2SCAN
LDAU = True
LDAUTYPE = 3
LDAUL = 2 -1 -1 2
LDAUU = 0 0 0 0
LDAUJ = 0 0 0 0
ISTART = 0
ICHARG = 2
```

```
       N       E                     dE             d eps       ncg     rms          rms(c)
DAV:   1     0.315904961848E+05    0.31590E+05   -0.31693E+05  5328   0.449E+03
DAV:   2     0.895869504347E+04   -0.22632E+05   -0.21796E+05  5792   0.187E+03
DAV:   3     0.173721163312E+03   -0.87850E+04   -0.85801E+04  6808   0.956E+02
DAV:   4    -0.235678380249E+04   -0.25305E+04   -0.24317E+04  8448   0.582E+02
DAV:   5    -0.281740457096E+04   -0.46062E+03   -0.43669E+03  8448   0.246E+02
DAV:   6    -0.290243377367E+04   -0.85029E+02   -0.81867E+02  8448   0.126E+02    0.180E+02
DAV:   7    -0.259018662588E+04    0.31225E+03   -0.40014E+02  6776   0.880E+01    0.300E+01
DAV:   8    -0.260625331975E+04   -0.16067E+02   -0.14271E+02  8256   0.505E+01    0.284E+01
DAV:   9    -0.260843702998E+04   -0.21837E+01   -0.48556E+01  7880   0.295E+01    0.264E+01
DAV:  10    -0.260926325127E+04   -0.82622E+00   -0.14067E+01  7960   0.138E+01    0.197E+01
DAV:  11    -0.260957324243E+04   -0.30999E+00   -0.52596E+00  8128   0.788E+00    0.175E+01
DAV:  12    -0.261006311221E+04   -0.48987E+00   -0.38469E+00  7880   0.645E+00    0.105E+01
DAV:  13    -0.261012086042E+04   -0.57748E-01   -0.37955E+00  7328   0.671E+00    0.657E+00
DAV:  14    -0.261033592358E+04   -0.21506E+00   -0.11047E+00  7816   0.378E+00    0.707E+00
DAV:  15    -0.261043688730E+04   -0.10096E+00   -0.26143E-01  7728   0.220E+00    0.398E+00
DAV:  16    -0.261052643253E+04   -0.89545E-01   -0.24130E-01  7432   0.231E+00    0.233E+00
DAV:  17    -0.261055616772E+04   -0.29735E-01   -0.13061E-01  7592   0.147E+00    0.256E+00
DAV:  18    -0.261057574240E+04   -0.19575E-01   -0.38634E-02  7760   0.809E-01    0.175E+00
DAV:  19    -0.261059187599E+04   -0.16134E-01   -0.26661E-02  7448   0.676E-01    0.983E-01
DAV:  20    -0.261060426962E+04   -0.12394E-01   -0.30446E-02  7336   0.672E-01    0.957E-01
DAV:  21    -0.261060923893E+04   -0.49693E-02   -0.14617E-02  7704   0.447E-01    0.612E-01
DAV:  22    -0.261061290219E+04   -0.36633E-02   -0.83420E-03  7288   0.342E-01    0.314E-01
DAV:  23    -0.261061507211E+04   -0.21699E-02   -0.57502E-03  7392   0.240E-01    0.271E-01
DAV:  24    -0.261061615216E+04   -0.10800E-02   -0.25133E-03  7280   0.191E-01    0.175E-01
DAV:  25    -0.261061659686E+04   -0.44471E-03   -0.13870E-03  7184   0.130E-01    0.966E-02
DAV:  26    -0.261061681807E+04   -0.22121E-03   -0.55906E-04  7184   0.928E-02    0.767E-02
DAV:  27    -0.261061690993E+04   -0.91862E-04   -0.26871E-04  6848   0.608E-02    0.466E-02
DAV:  28    -0.261061695174E+04   -0.41814E-04   -0.98063E-05  6024   0.363E-02    0.357E-02
DAV:  29    -0.261061697684E+04   -0.25100E-04   -0.78405E-05  6288   0.339E-02    0.291E-02
DAV:  30    -0.261061699197E+04   -0.15126E-04   -0.37164E-05  5504   0.221E-02    0.145E-02
DAV:  31    -0.261061699663E+04   -0.46635E-05   -0.11273E-05  4128   0.136E-02    0.130E-02
DAV:  32    -0.261061699853E+04   -0.18932E-05   -0.61555E-06  3840   0.980E-03    0.126E-02
DAV:  33    -0.261061699878E+04   -0.25021E-06   -0.28097E-06  3424   0.882E-03
   1 F= -.26106170E+04 E0= -.26106170E+04  d E =-.351271E-04  mag=    19.9997
```

```
spin component  1
  0.1675 -0.0135 -0.0402 -0.0112  0.0023
 -0.0135  0.5541  0.1807 -0.0226 -0.0278
 -0.0402  0.1807  0.2241  0.0286 -0.0005
 -0.0112 -0.0226  0.0286  0.2223 -0.0029
  0.0023 -0.0278 -0.0005 -0.0029  0.2391
spin component  2
  0.1308 -0.0220  0.0319  0.0149 -0.0795
 -0.0220  0.1187 -0.0132  0.0245  0.0955
  0.0319 -0.0132  0.2372  0.0966 -0.1050
  0.0149  0.0245  0.0966  0.2299 -0.0464
 -0.0795  0.0955 -0.1050 -0.0464  0.5082
```

```
 total charge
# of ion       s       p       d       f       tot
    1        2.074   5.998   2.607   0.004  10.684
   50        2.046   5.955   2.661   0.002  10.664
   51        2.056   5.956   2.656   0.003  10.671
   52        2.057   5.958   2.654   0.003  10.672
   53        2.049   5.962   2.610   0.002  10.623
   54        2.060   5.972   2.624   0.003  10.660
   55        2.069   5.981   2.621   0.004  10.674
   56        2.059   5.959   2.649   0.003  10.670
   57        2.049   5.961   2.638   0.003  10.651
   58        2.047   5.956   2.654   0.002  10.659
   59        2.062   5.957   2.654   0.003  10.675
   60        2.067   5.974   2.638   0.004  10.682

 magnetization (x)
# of ion       s       p       d       f       tot
    1        0.001   0.004   0.181   0.000   0.186
   50        0.016   0.016   2.173   0.000   2.205
   51        0.016   0.012   2.079   0.000   2.107
   52        0.017   0.010   2.027  -0.000   2.054
   53        0.013   0.014   2.000  -0.000   2.027
   54        0.011   0.008   1.566  -0.000   1.584
   55       -0.011  -0.007  -1.519   0.000  -1.537
   56        0.017   0.011   2.050   0.000   2.077
   57        0.014   0.015   2.067   0.000   2.095
   58        0.015   0.014   2.147  -0.000   2.176
   59        0.018   0.010   2.038   0.000   2.066
   60        0.015   0.007   1.760  -0.000   1.781
```

The two traces add to 1.4071 + 1.2248 = 2.6319 d electrons. The table of charges is a slightly different projection, and has 2.607. A run with the density held has this input, and a self-consistent one ICHARG = 1 in place of 11:

```
ENCUT = 500
LASPH = True
LMAXMIX = 6
EDIFF = 1.2e-06
ISMEAR = 0
SIGMA = 0.03
ISPIN = 2
METAGGA = R2SCAN
LDAU = True
LDAUTYPE = 3
LDAUL = 2 -1 -1 2
LDAUU = 0.1 0.0 0.0 0.0
LDAUJ = 0.1 0.0 0.0 0.0
ISTART = 1
ICHARG = 11
```

With the density held, and LDAUU = 0 and LDAUJ = 0, which should give back the ground state:

```
DAV:   5    -0.261061699857E+04   -0.41036E-07   -0.41845E-07  2688   0.372E-03
DAV:   6    -0.261061699860E+04   -0.33528E-07   -0.33423E-07  2688   0.420E-03
   1 F= -.26106170E+04 E0= -.26106170E+04  d E =-.350804E-04  mag=    19.9997

 total charge
# of ion       s       p       d       f       tot
    1        2.074   5.998   2.607   0.004  10.684
   50        2.046   5.955   2.661   0.002  10.664
   51        2.056   5.956   2.656   0.003  10.671
   52        2.057   5.958   2.654   0.003  10.671
   53        2.049   5.962   2.610   0.002  10.623
   54        2.060   5.972   2.624   0.003  10.660
   55        2.069   5.981   2.621   0.004  10.674
   56        2.059   5.959   2.649   0.003  10.670
   57        2.049   5.961   2.638   0.003  10.651
   58        2.047   5.956   2.654   0.002  10.659
   59        2.062   5.957   2.654   0.003  10.675
   60        2.067   5.974   2.638   0.004  10.682

 magnetization (x)
# of ion       s       p       d       f       tot
    1        0.001   0.004   0.181   0.000   0.186
   50        0.016   0.016   2.173   0.000   2.205
   51        0.016   0.012   2.079   0.000   2.107
   52        0.017   0.010   2.027  -0.000   2.054
   53        0.013   0.014   2.000  -0.000   2.027
   54        0.011   0.008   1.566  -0.000   1.584
   55       -0.011  -0.007  -1.519   0.000  -1.537
   56        0.017   0.011   2.050   0.000   2.077
   57        0.014   0.015   2.067   0.000   2.095
   58        0.015   0.014   2.147  -0.000   2.176
   59        0.018   0.010   2.038   0.000   2.066
   60        0.015   0.007   1.760  -0.000   1.781
```

With the density held, and LDAUU = 0.1 and LDAUJ = 0.1:

```
DAV:   5    -0.261088366185E+04   -0.28592E-06   -0.28498E-06  2856   0.871E-03
DAV:   6    -0.261088366204E+04   -0.19738E-06   -0.19825E-06  2856   0.597E-03
   1 F= -.26108837E+04 E0= -.26108836E+04  d E =-.300915E-04  mag=    19.9997

 total charge
# of ion       s       p       d       f       tot
    1        2.074   5.998   2.676   0.004  10.752
   50        2.046   5.955   2.658   0.002  10.661
   51        2.056   5.956   2.655   0.003  10.670
   52        2.057   5.958   2.653   0.003  10.671
   53        2.049   5.962   2.609   0.002  10.623
   54        2.060   5.972   2.612   0.003  10.648
   55        2.069   5.980   2.610   0.004  10.664
   56        2.059   5.959   2.648   0.003  10.669
   57        2.049   5.961   2.637   0.003  10.650
   58        2.047   5.956   2.654   0.002  10.658
   59        2.062   5.957   2.653   0.003  10.674
   60        2.067   5.973   2.634   0.004  10.679

 magnetization (x)
# of ion       s       p       d       f       tot
    1        0.001   0.004   0.187   0.000   0.192
   50        0.016   0.016   2.170   0.000   2.202
   51        0.016   0.012   2.078   0.000   2.106
   52        0.017   0.010   2.027  -0.000   2.054
   53        0.013   0.014   2.000  -0.000   2.027
   54        0.011   0.008   1.563  -0.000   1.582
   55       -0.011  -0.007  -1.516   0.000  -1.534
   56        0.017   0.011   2.049   0.000   2.077
   57        0.014   0.015   2.066   0.000   2.095
   58        0.015   0.014   2.147  -0.000   2.175
   59        0.018   0.010   2.037   0.000   2.066
   60        0.015   0.007   1.758  -0.000   1.779
```

With the density held, and LDAUU = -0.1 and LDAUJ = -0.1:

```
DAV:   5    -0.261035721440E+04   -0.36147E-06   -0.36216E-06  2880   0.870E-03
DAV:   6    -0.261035721460E+04   -0.20140E-06   -0.20051E-06  2856   0.595E-03
   1 F= -.26103572E+04 E0= -.26103572E+04  d E =-.424560E-04  mag=    19.9997

 total charge
# of ion       s       p       d       f       tot
    1        2.074   5.998   2.540   0.004  10.617
   50        2.046   5.955   2.664   0.002  10.667
   51        2.056   5.956   2.657   0.003  10.672
   52        2.057   5.958   2.655   0.003  10.672
   53        2.049   5.962   2.610   0.002  10.624
   54        2.060   5.972   2.637   0.003  10.673
   55        2.069   5.981   2.631   0.004  10.685
   56        2.059   5.959   2.650   0.003  10.670
   57        2.049   5.961   2.639   0.003  10.652
   58        2.047   5.956   2.655   0.002  10.660
   59        2.062   5.957   2.654   0.003  10.675
   60        2.067   5.974   2.641   0.004  10.685

 magnetization (x)
# of ion       s       p       d       f       tot
    1        0.001   0.004   0.174   0.000   0.179
   50        0.016   0.016   2.176   0.000   2.207
   51        0.016   0.012   2.080   0.000   2.108
   52        0.017   0.010   2.028  -0.000   2.054
   53        0.013   0.014   2.000  -0.000   2.028
   54        0.011   0.008   1.568  -0.000   1.586
   55       -0.011  -0.007  -1.522   0.000  -1.540
   56        0.017   0.011   2.050   0.000   2.077
   57        0.014   0.015   2.068   0.000   2.096
   58        0.015   0.014   2.148  -0.000   2.176
   59        0.018   0.010   2.038   0.000   2.066
   60        0.015   0.007   1.761  -0.000   1.783
```

Self-consistent, with LDAUU = 0.1 and LDAUJ = 0.1:

```
DAV:   9    -0.261088066256E+04    0.41560E-07   -0.74365E-07  2960   0.446E-03    0.272E-03
DAV:  10    -0.261088066258E+04   -0.16938E-07   -0.68585E-07  2864   0.478E-03
   1 F= -.26108807E+04 E0= -.26108806E+04  d E =-.348751E-04  mag=    20.0000

spin component  1
  0.1684 -0.0135 -0.0403 -0.0113  0.0023
 -0.0135  0.5560  0.1806 -0.0227 -0.0280
 -0.0403  0.1806  0.2244  0.0287 -0.0004
 -0.0113 -0.0227  0.0287  0.2235 -0.0030
  0.0023 -0.0280 -0.0004 -0.0030  0.2403
spin component  2
  0.1315 -0.0221  0.0321  0.0149 -0.0797
 -0.0221  0.1192 -0.0134  0.0248  0.0959
  0.0321 -0.0134  0.2387  0.0968 -0.1055
  0.0149  0.0248  0.0968  0.2305 -0.0461
 -0.0797  0.0959 -0.1055 -0.0461  0.5092
```

The traces are 1.4126 + 1.2291 = 2.6417.

Self-consistent, with LDAUU = -0.1 and LDAUJ = -0.1:

```
DAV:   9    -0.261035430332E+04   -0.17110E-06   -0.72159E-07  2936   0.451E-03    0.268E-03
DAV:  10    -0.261035430341E+04   -0.84692E-07   -0.56900E-07  2800   0.456E-03
   1 F= -.26103543E+04 E0= -.26103543E+04  d E =-.352329E-04  mag=    20.0000

spin component  1
  0.1666 -0.0136 -0.0400 -0.0112  0.0023
 -0.0136  0.5522  0.1807 -0.0224 -0.0277
 -0.0400  0.1807  0.2237  0.0286 -0.0006
 -0.0112 -0.0224  0.0286  0.2210 -0.0027
  0.0023 -0.0277 -0.0006 -0.0027  0.2379
spin component  2
  0.1302 -0.0219  0.0317  0.0149 -0.0792
 -0.0219  0.1183 -0.0131  0.0243  0.0952
  0.0317 -0.0131  0.2358  0.0964 -0.1044
  0.0149  0.0243  0.0964  0.2293 -0.0468
 -0.0792  0.0952 -0.1044 -0.0468  0.5071
```

The traces are 1.4014 + 1.2207 = 2.6221.

With the density held, and LDAUU = 0.05 and LDAUJ = 0.05:

```
DAV:   5    -0.261074945921E+04   -0.17794E-06   -0.17880E-06  2856   0.730E-03
DAV:   6    -0.261074945934E+04   -0.13423E-06   -0.13338E-06  2856   0.508E-03
   1 F= -.26107495E+04 E0= -.26107494E+04  d E =-.323834E-04  mag=    19.9997

 total charge
# of ion       s       p       d       f       tot
    1        2.074   5.998   2.641   0.004  10.718
   50        2.046   5.955   2.659   0.002  10.662
   51        2.056   5.956   2.655   0.003  10.670
   52        2.057   5.958   2.654   0.003  10.671
   53        2.049   5.962   2.610   0.002  10.623
   54        2.060   5.972   2.618   0.003  10.654
   55        2.069   5.981   2.615   0.004  10.669
   56        2.059   5.959   2.649   0.003  10.669
   57        2.049   5.961   2.637   0.003  10.651
   58        2.047   5.956   2.654   0.002  10.659
   59        2.062   5.957   2.653   0.003  10.674
   60        2.067   5.974   2.636   0.004  10.680

 magnetization (x)
# of ion       s       p       d       f       tot
    1        0.001   0.004   0.184   0.000   0.189
   50        0.016   0.016   2.172   0.000   2.203
   51        0.016   0.012   2.079   0.000   2.107
   52        0.017   0.010   2.027  -0.000   2.054
   53        0.013   0.014   2.000  -0.000   2.027
   54        0.011   0.008   1.565  -0.000   1.583
   55       -0.011  -0.007  -1.518   0.000  -1.535
   56        0.017   0.011   2.049   0.000   2.077
   57        0.014   0.015   2.067   0.000   2.095
   58        0.015   0.014   2.147  -0.000   2.175
   59        0.018   0.010   2.038   0.000   2.066
   60        0.015   0.007   1.759  -0.000   1.780
```

With the density held, and LDAUU = -0.05 and LDAUJ = -0.05:

```
DAV:   5    -0.261048625650E+04   -0.19709E-06   -0.19661E-06  2856   0.749E-03
DAV:   6    -0.261048625664E+04   -0.14016E-06   -0.14037E-06  2824   0.507E-03
   1 F= -.26104863E+04 E0= -.26104862E+04  d E =-.383479E-04  mag=    19.9997

 total charge
# of ion       s       p       d       f       tot
    1        2.074   5.998   2.574   0.004  10.650
   50        2.046   5.955   2.662   0.002  10.665
   51        2.056   5.956   2.656   0.003  10.672
   52        2.057   5.958   2.654   0.003  10.672
   53        2.049   5.962   2.610   0.002  10.623
   54        2.060   5.972   2.631   0.003  10.666
   55        2.069   5.981   2.626   0.004  10.679
   56        2.059   5.959   2.649   0.003  10.670
   57        2.049   5.961   2.638   0.003  10.652
   58        2.047   5.956   2.655   0.002  10.659
   59        2.062   5.957   2.654   0.003  10.675
   60        2.067   5.974   2.639   0.004  10.684

 magnetization (x)
# of ion       s       p       d       f       tot
    1        0.001   0.004   0.178   0.000   0.182
   50        0.016   0.016   2.174   0.000   2.206
   51        0.016   0.012   2.080   0.000   2.108
   52        0.017   0.010   2.027  -0.000   2.054
   53        0.013   0.014   2.000  -0.000   2.027
   54        0.011   0.008   1.567  -0.000   1.585
   55       -0.011  -0.007  -1.521   0.000  -1.539
   56        0.017   0.011   2.050   0.000   2.077
   57        0.014   0.015   2.067   0.000   2.096
   58        0.015   0.014   2.148  -0.000   2.176
   59        0.018   0.010   2.038   0.000   2.066
   60        0.015   0.007   1.760  -0.000   1.782
```

Self-consistent, with LDAUU = 0.05 and LDAUJ = 0.05:

```
DAV:   9    -0.261074870974E+04   -0.31869E-07   -0.38763E-07  2800   0.363E-03    0.173E-03
DAV:  10    -0.261074870981E+04   -0.69587E-07   -0.31890E-07  2688   0.344E-03
   1 F= -.26107487E+04 E0= -.26107487E+04  d E =-.349584E-04  mag=    20.0000

spin component  1
  0.1680 -0.0135 -0.0403 -0.0113  0.0023
 -0.0135  0.5550  0.1806 -0.0226 -0.0279
 -0.0403  0.1806  0.2242  0.0287 -0.0004
 -0.0113 -0.0226  0.0287  0.2228 -0.0029
  0.0023 -0.0279 -0.0004 -0.0029  0.2397
spin component  2
  0.1312 -0.0221  0.0320  0.0149 -0.0796
 -0.0221  0.1190 -0.0133  0.0246  0.0957
  0.0320 -0.0133  0.2380  0.0967 -0.1052
  0.0149  0.0246  0.0967  0.2302 -0.0462
 -0.0796  0.0957 -0.1052 -0.0462  0.5086
```

The traces are 1.4097 + 1.2270 = 2.6367.

Self-consistent, with LDAUU = -0.05 and LDAUJ = -0.05:

```
DAV:   9    -0.261048553001E+04   -0.93365E-07   -0.33110E-07  2776   0.368E-03    0.174E-03
DAV:  10    -0.261048553004E+04   -0.26135E-07   -0.30225E-07  2688   0.333E-03
   1 F= -.26104855E+04 E0= -.26104855E+04  d E =-.351488E-04  mag=    20.0000

spin component  1
  0.1670 -0.0136 -0.0401 -0.0112  0.0023
 -0.0136  0.5531  0.1807 -0.0225 -0.0278
 -0.0401  0.1807  0.2239  0.0286 -0.0005
 -0.0112 -0.0225  0.0286  0.2216 -0.0028
  0.0023 -0.0278 -0.0005 -0.0028  0.2385
spin component  2
  0.1305 -0.0219  0.0318  0.0149 -0.0793
 -0.0219  0.1186 -0.0131  0.0244  0.0954
  0.0318 -0.0131  0.2365  0.0965 -0.1047
  0.0149  0.0244  0.0965  0.2296 -0.0466
 -0.0793  0.0954 -0.1047 -0.0466  0.5076
```

The traces are 1.4041 + 1.2228 = 2.6269.

With the density held, and LDAUU = 0.1 and LDAUJ = -0.1:

```
DAV:   5    -0.261063864982E+04   -0.32835E-06   -0.32780E-06  2856   0.875E-03
DAV:   6    -0.261063865003E+04   -0.21281E-06   -0.21380E-06  2856   0.601E-03
   1 F= -.26106387E+04 E0= -.26106386E+04  d E =-.300915E-04  mag=    19.9997

 total charge
# of ion       s       p       d       f       tot
    1        2.074   5.998   2.614   0.004  10.691
   50        2.046   5.955   2.658   0.002  10.661
   51        2.056   5.956   2.655   0.003  10.670
   52        2.057   5.958   2.653   0.003  10.671
   53        2.049   5.962   2.610   0.002  10.623
   54        2.060   5.972   2.622   0.003  10.658
   55        2.069   5.981   2.624   0.004  10.677
   56        2.059   5.959   2.649   0.003  10.669
   57        2.049   5.961   2.637   0.003  10.651
   58        2.047   5.956   2.654   0.002  10.658
   59        2.062   5.957   2.653   0.003  10.674
   60        2.067   5.974   2.636   0.004  10.680

 magnetization (x)
# of ion       s       p       d       f       tot
    1        0.000   0.004   0.249   0.000   0.253
   50        0.016   0.016   2.170   0.000   2.201
   51        0.016   0.012   2.078   0.000   2.106
   52        0.017   0.010   2.026  -0.000   2.053
   53        0.013   0.014   2.000  -0.000   2.027
   54        0.011   0.008   1.553  -0.000   1.572
   55       -0.011  -0.007  -1.530   0.000  -1.547
   56        0.017   0.011   2.049   0.000   2.076
   57        0.014   0.015   2.066   0.000   2.095
   58        0.015   0.014   2.147  -0.000   2.175
   59        0.018   0.010   2.037   0.000   2.065
   60        0.015   0.007   1.756  -0.000   1.778
```

With the density held, and LDAUU = -0.1 and LDAUJ = 0.1:

```
DAV:   5    -0.261060222642E+04   -0.31851E-06   -0.31934E-06  2880   0.866E-03
DAV:   6    -0.261060222661E+04   -0.18487E-06   -0.18497E-06  2856   0.591E-03
   1 F= -.26106022E+04 E0= -.26106022E+04  d E =-.424560E-04  mag=    19.9997

 total charge
# of ion       s       p       d       f       tot
    1        2.074   5.998   2.602   0.004  10.678
   50        2.046   5.955   2.663   0.002  10.667
   51        2.056   5.956   2.657   0.003  10.672
   52        2.057   5.958   2.654   0.003  10.672
   53        2.049   5.962   2.610   0.002  10.623
   54        2.060   5.972   2.627   0.003  10.663
   55        2.069   5.981   2.617   0.004  10.671
   56        2.059   5.959   2.649   0.003  10.670
   57        2.049   5.961   2.639   0.003  10.652
   58        2.047   5.956   2.655   0.002  10.659
   59        2.062   5.957   2.654   0.003  10.675
   60        2.067   5.974   2.640   0.004  10.684

 magnetization (x)
# of ion       s       p       d       f       tot
    1        0.001   0.004   0.113   0.000   0.118
   50        0.016   0.016   2.176   0.000   2.208
   51        0.016   0.012   2.080   0.000   2.108
   52        0.017   0.010   2.028  -0.000   2.055
   53        0.013   0.014   2.001  -0.000   2.028
   54        0.011   0.008   1.578  -0.000   1.596
   55       -0.011  -0.007  -1.509   0.000  -1.526
   56        0.017   0.011   2.050   0.000   2.078
   57        0.014   0.015   2.068   0.000   2.096
   58        0.015   0.014   2.148  -0.000   2.176
   59        0.018   0.010   2.038   0.000   2.067
   60        0.015   0.007   1.763  -0.000   1.785
```

Self-consistent, with LDAUU = 0.1 and LDAUJ = -0.1:

```
DAV:  13    -0.261064600590E+04   -0.12731E-05   -0.37736E-06  3584   0.682E-03    0.466E-03
DAV:  14    -0.261064600666E+04   -0.75708E-06   -0.25260E-06  3512   0.572E-03
   1 F= -.26106460E+04 E0= -.26106460E+04  d E =-.253710E-04  mag=    20.0000

spin component  1
  0.1834 -0.0125 -0.0415 -0.0101  0.0018
 -0.0125  0.5812  0.1755 -0.0237 -0.0196
 -0.0415  0.1755  0.2368  0.0343 -0.0032
 -0.0101 -0.0237  0.0343  0.2466 -0.0057
  0.0018 -0.0196 -0.0032 -0.0057  0.2710
spin component  2
  0.1158 -0.0177  0.0285  0.0128 -0.0722
 -0.0177  0.1015 -0.0082  0.0231  0.0809
  0.0285 -0.0082  0.2112  0.0875 -0.0980
  0.0128  0.0231  0.0875  0.2078 -0.0467
 -0.0722  0.0809 -0.0980 -0.0467  0.4786
```

The traces are 1.5190 + 1.1149 = 2.6339.

Self-consistent, with LDAUU = -0.1 and LDAUJ = 0.1:

```
DAV:  12    -0.261060900824E+04   -0.16335E-05   -0.51025E-06  3808   0.773E-03    0.519E-03
DAV:  13    -0.261060900931E+04   -0.10674E-05   -0.23829E-06  3408   0.613E-03
   1 F= -.26106090E+04 E0= -.26106090E+04  d E =-.651767E-04  mag=    20.0000

spin component  1
  0.1526 -0.0146 -0.0384 -0.0112  0.0022
 -0.0146  0.5233  0.1821 -0.0212 -0.0336
 -0.0384  0.1821  0.2139  0.0245 -0.0009
 -0.0112 -0.0212  0.0245  0.1999 -0.0010
  0.0022 -0.0336 -0.0009 -0.0010  0.2151
spin component  2
  0.1467 -0.0256  0.0335  0.0164 -0.0837
 -0.0256  0.1373 -0.0163  0.0262  0.1067
  0.0335 -0.0163  0.2602  0.1039 -0.1060
  0.0164  0.0262  0.1039  0.2530 -0.0454
 -0.0837  0.1067 -0.1060 -0.0454  0.5291
```

The traces are 1.3048 + 1.3263 = 2.6311.

For shifts of ±0.1 eV, χ₀ = (2.676 − 2.540) / 0.2 = 0.68000 and χ = (2.6417 − 2.6221) / 0.2 = 0.09800 electrons per eV. So U = 1/χ − 1/χ₀ = 10.20 − 1.47 = 8.73 eV, which the rounding of the printed numbers leaves uncertain by 0.07.

The energy falls by Nα + χα²/2, so the last cycles' energies give the same quantities by another road: χ₀ = (2 × (-2610.6169986) − (-2610.8836620) − (-2610.3572146)) / 0.1² = 0.68794, and χ = (2 × (-2610.6169988) − (-2610.8806626) − (-2610.3543034)) / 0.1² = 0.09684. From these U = 8.87 eV.

For shifts of ±0.05 eV, χ₀ = (2.641 − 2.574) / 0.1 = 0.67000 and χ = (2.6367 − 2.6269) / 0.1 = 0.09800 electrons per eV. So U = 1/χ − 1/χ₀ = 10.20 − 1.49 = 8.71 eV, which the rounding of the printed numbers leaves uncertain by 0.13.

The energy falls by Nα + χα²/2, so the last cycles' energies give the same quantities by another road: χ₀ = (2 × (-2610.6169986) − (-2610.7494593) − (-2610.4862566)) / 0.05² = 0.68751, and χ = (2 × (-2610.6169988) − (-2610.7487098) − (-2610.4855300)) / 0.05² = 0.09692. From these U = 8.86 eV.

For Hund's J the two spins are counted apart. With the density held they are half the sum and half the difference of the charge and the moment.

| Run | Lowering of ↑ (eV) | Of ↓ (eV) | ↑ electrons | ↓ electrons |
| --- | --- | --- | --- | --- |
| bare | 0.1 | 0.1 | 1.4315 | 1.2445 |
| bare | -0.1 | -0.1 | 1.3570 | 1.1830 |
| bare | 0.1 | -0.1 | 1.4315 | 1.1825 |
| bare | -0.1 | 0.1 | 1.3575 | 1.2445 |
| screened | 0.1 | 0.1 | 1.4126 | 1.2291 |
| screened | -0.1 | -0.1 | 1.4014 | 1.2207 |
| screened | 0.1 | -0.1 | 1.5190 | 1.1149 |
| screened | -0.1 | 0.1 | 1.3048 | 1.3263 |

Half the sum of the two kinds of shift's slopes is the answer to ↑ alone, and half their difference that to ↓ alone. With a row for each spin that answers and a column for each that is shifted, χ₀ = [[0.3713, 0.0012], [-0.0012, 0.3088]] and χ = [[0.5635, -0.5075], [-0.5075, 0.5495]]. Then f = χ⁻¹ − χ₀⁻¹ = [[7.86, 9.75], [9.73, 7.58]] eV, and J = (f↑↓ + f↓↑ − f↑↑ − f↓↓) / 4 = 1.01 eV. With no numerical error f↑↓ and f↓↑ would be equal. That formula weighs the two spins equally. Under opposite shifts they really change by a = 1.0710 and b = -1.0570 per eV, and with those weights J = −((f↑↑ − f↓↑)a + (f↑↓ − f↓↓)b) / (2(a − b)) = 1.01 eV. The latter is the one quoted, and moving the printed numbers at random by their rounding moves it by 0.005 eV.

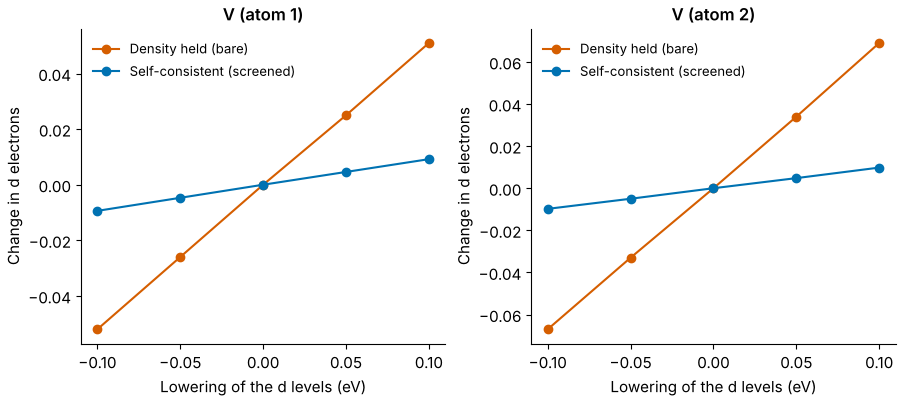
The electrons that one atom's shell gains as its levels are lowered, in the cell of 60 atoms. U is the inverse slope of the screened line less that of the bare one.

#### Results of the linear response

V (atom 1) has U = 8.81 eV in the cell of 60 atoms, from the counts. Its errors are 0.08 eV from the printed digits, 0.07 eV from the difference between counts and energies, 0.01 eV from halving the shift (by the energies), or 0.10 eV in quadrature. Its J is 1.08 ± 0.05 eV, with 0.03 from the printed digits, 0.04 from the weighting of the spins.

V (atom 2) has U = 8.73 eV in the cell of 60 atoms, from the counts. Its errors are 0.07 eV from the printed digits, 0.14 eV from the difference between counts and energies, 0.01 eV from halving the shift (by the energies), or 0.15 eV in quadrature. Its J is 1.01 ± 0.01 eV, with 0.00 from the printed digits, 0.00 from the weighting of the spins.

### The U that is adopted

All of this crystal's polymorphs share one U for each element, so that their results can be compared. It was fixed on polymorph S1, and is rounded to 0.1 eV. V takes the U that matches HSE06's moment, since a d shell's sharing of electrons with its neighbours sets bond lengths and magnetic couplings.

| Element | U (eV) | Fixed by |
| --- | --- | --- |
| V | 2.2 | HSE06's moment |

That U was fixed without the runs above, on state S1 of polymorph S1, which gave this scan.

| Functional | V d, mean (μB) | Gap (eV) |
| --- | --- | --- |
| r²SCAN+U, U = 0 eV | 1.706 | 0.000 |
| r²SCAN+U, U = 2 eV | 1.891 | 0.000 |
| r²SCAN+U, U = 4 eV | 2.171 | 0.000 |
| r²SCAN+U, U = 6 eV | 2.269 | 0.000 |
| HSE06 | 1.924 | 0.000 |

#### Matching, in state S1

Every run is a metal, so the gap fixes no U.

V's mean moment is 1.9238 μB in HSE06, and 1.8905 and 2.1710 at U = 2 and 4 eV. So U = 2 + 2 × (1.9238 − 1.8905) / (2.1710 − 1.8905) = 2.24 eV. Atom by atom the same working gives 2.03, 2.32, 2.08, 2.54, and those that match have a standard deviation of 0.20 eV. The moment changes by 0.1403 μB per eV there, so its last printed digit is worth 0.01 eV. In quadrature these give ± 0.20 eV, which is numerical only.

### Wall times of this state's scan and responses

```
VASP, r²SCAN+U at U = 4 eV, begun from free atoms: 60 atoms, 1×1×1 k-mesh, 10262 s with any restarts, on 60 CPU cores (Intel(R) Xeon(R) Processor)
VASP, r²SCAN+U at U = 2 eV, begun from another U's orbitals: 60 atoms, 1×1×1 k-mesh, 1478 s with any restarts, on 60 CPU cores (Intel(R) Xeon(R) Processor)
VASP, r²SCAN+U at U = 0 eV, begun from free atoms: 60 atoms, 1×1×1 k-mesh, 983 s with any restarts, on 60 CPU cores (Intel(R) Xeon(R) Processor)
VASP, r²SCAN+U at U = 6 eV, begun from free atoms: 60 atoms, 1×1×1 k-mesh, 2051 s with any restarts, on 60 CPU cores (Intel(R) Xeon(R) Processor)
VASP, r²SCAN's ground state, from free atoms: 60 atoms, 2×1×1 k-mesh, 5833 s with any restarts, on 16 CPU cores (AMD EPYC)
VASP, r²SCAN, with the density held, after a shift of 0 eV on atom 1: 60 atoms, 2×1×1 k-mesh, 677 s with any restarts, on 16 CPU cores (AMD EPYC)
VASP, r²SCAN, with the density held, after a shift of 0.1 eV on atom 1: 60 atoms, 2×1×1 k-mesh, 783 s with any restarts, on 16 CPU cores (AMD EPYC)
VASP, r²SCAN, with the density held, after a shift of -0.1 eV on atom 1: 60 atoms, 2×1×1 k-mesh, 856 s with any restarts, on 16 CPU cores (AMD EPYC)
VASP, r²SCAN, self-consistent, after a shift of 0.1 eV on atom 1: 60 atoms, 2×1×1 k-mesh, 1481 s with any restarts, on 16 CPU cores (AMD EPYC)
VASP, r²SCAN, self-consistent, after a shift of -0.1 eV on atom 1: 60 atoms, 2×1×1 k-mesh, 1480 s with any restarts, on 16 CPU cores (AMD EPYC)
VASP, r²SCAN, with the density held, after a shift of 0.05 eV on atom 1: 60 atoms, 2×1×1 k-mesh, 855 s with any restarts, on 16 CPU cores (AMD EPYC)
VASP, r²SCAN, with the density held, after a shift of -0.05 eV on atom 1: 60 atoms, 2×1×1 k-mesh, 820 s with any restarts, on 16 CPU cores (AMD EPYC)
VASP, r²SCAN, self-consistent, after a shift of 0.05 eV on atom 1: 60 atoms, 2×1×1 k-mesh, 1390 s with any restarts, on 16 CPU cores (AMD EPYC)
VASP, r²SCAN, self-consistent, after a shift of -0.05 eV on atom 1: 60 atoms, 2×1×1 k-mesh, 1415 s with any restarts, on 16 CPU cores (AMD EPYC)
VASP, r²SCAN, with the density held, after opposite shifts of 0.1 eV on atom 1: 60 atoms, 2×1×1 k-mesh, 821 s with any restarts, on 16 CPU cores (AMD EPYC)
VASP, r²SCAN, with the density held, after opposite shifts of -0.1 eV on atom 1: 60 atoms, 2×1×1 k-mesh, 705 s with any restarts, on 16 CPU cores (AMD EPYC)
VASP, r²SCAN, self-consistent, after opposite shifts of 0.1 eV on atom 1: 60 atoms, 2×1×1 k-mesh, 970 s with any restarts, on 16 CPU cores (AMD EPYC)
VASP, r²SCAN, self-consistent, after opposite shifts of -0.1 eV on atom 1: 60 atoms, 2×1×1 k-mesh, 1005 s with any restarts, on 16 CPU cores (AMD EPYC)
VASP, r²SCAN's ground state, from free atoms: 60 atoms, 2×1×1 k-mesh, 8065 s with any restarts, on 16 CPU cores (AMD EPYC)
VASP, r²SCAN, with the density held, after a shift of 0 eV on atom 2: 60 atoms, 2×1×1 k-mesh, 794 s with any restarts, on 16 CPU cores (AMD EPYC)
VASP, r²SCAN, with the density held, after a shift of 0.1 eV on atom 2: 60 atoms, 2×1×1 k-mesh, 949 s with any restarts, on 16 CPU cores (AMD EPYC)
VASP, r²SCAN, with the density held, after a shift of -0.1 eV on atom 2: 60 atoms, 2×1×1 k-mesh, 924 s with any restarts, on 16 CPU cores (AMD EPYC)
VASP, r²SCAN, self-consistent, after a shift of 0.1 eV on atom 2: 60 atoms, 2×1×1 k-mesh, 1726 s with any restarts, on 16 CPU cores (AMD EPYC)
VASP, r²SCAN, self-consistent, after a shift of -0.1 eV on atom 2: 60 atoms, 2×1×1 k-mesh, 1548 s with any restarts, on 16 CPU cores (AMD EPYC)
VASP, r²SCAN, with the density held, after a shift of 0.05 eV on atom 2: 60 atoms, 2×1×1 k-mesh, 655 s with any restarts, on 16 CPU cores (AMD EPYC)
VASP, r²SCAN, with the density held, after a shift of -0.05 eV on atom 2: 60 atoms, 2×1×1 k-mesh, 804 s with any restarts, on 16 CPU cores (AMD EPYC)
VASP, r²SCAN, self-consistent, after a shift of 0.05 eV on atom 2: 60 atoms, 2×1×1 k-mesh, 1442 s with any restarts, on 16 CPU cores (AMD EPYC)
VASP, r²SCAN, self-consistent, after a shift of -0.05 eV on atom 2: 60 atoms, 2×1×1 k-mesh, 1384 s with any restarts, on 16 CPU cores (AMD EPYC)
VASP, r²SCAN, with the density held, after opposite shifts of 0.1 eV on atom 2: 60 atoms, 2×1×1 k-mesh, 782 s with any restarts, on 16 CPU cores (AMD EPYC)
VASP, r²SCAN, with the density held, after opposite shifts of -0.1 eV on atom 2: 60 atoms, 2×1×1 k-mesh, 786 s with any restarts, on 16 CPU cores (AMD EPYC)
VASP, r²SCAN, self-consistent, after opposite shifts of 0.1 eV on atom 2: 60 atoms, 2×1×1 k-mesh, 1924 s with any restarts, on 16 CPU cores (AMD EPYC)
VASP, r²SCAN, self-consistent, after opposite shifts of -0.1 eV on atom 2: 60 atoms, 2×1×1 k-mesh, 1543 s with any restarts, on 16 CPU cores (AMD EPYC)
VASP, HSE06, begun from r²SCAN+U's orbitals: 60 atoms, 1×1×1 k-mesh, 12119 s with any restarts, on 16 CPU cores (Intel(R) Xeon(R) Processor)
```

### Limits

The open shells' moments start with some opposed to the others. That need not be the lowest spin order, so gaps in another order or on another k-mesh will differ. There is no spin–orbit coupling, and the atoms are held where r²SCAN+rVV10 put them. The runs leave out rVV10. A U belongs to the projectors on which it acts, here those of VASP's V_sv_GW, and doesn't carry over to another code or another PAW file. Only the atoms named were shifted. Any other kind of site may answer differently, which the errors leave out. A matched U is a fit to HSE06, and the linear response's is a curvature of r²SCAN's energy, so the two need not agree, and neither's error covers their difference. The response is from one cell only, whose size is untested, for V (atom 1), V (atom 2). 1 of the 12 V atoms never reach HSE06's moment, and the error of that match leaves them out. A first try of this comparison gave no result, so the runs shown have a looser tolerance, and their wall times leave that try out. The adopted U was fixed earlier, on state S1 of polymorph S1, and can differ from this state's.

## Charges and bonding of SrVPo3 in polymorph S26

It is one ordered structure, in space group P1.

Bader's analysis divides space at the surfaces across which the electron density has no gradient, so that each nucleus has a basin. The basins were found in the density of all electrons, rebuilt from the projector-augmented waves, with the weights of Yu and Trinkle in critic2. The smooth valence density was then added up in them, since a grid can't resolve the cusps at the nuclei.

The cell has 60 atoms, and these vectors in Å, which fix the axes x, y and z and all fractional coordinates: a₁ = (9.6181, 0.0493, 0.0086); a₂ = (4.7244, 13.8253, -0.0403); a₃ = (0.0565, 0.0193, 14.9159). The density is that of r²SCAN+rVV10 in VASP at 600 eV, on a 2×2×1 mesh of k-points, and is tabulated on a grid of 144×216×216 points. A Hubbard U − J of 2.2 eV on the d shell of V is added, as calculated in VASP for this composition, chosen within the range tried to match HSE06's moment, and the structure is kept as it was relaxed, without a U and with the relaxation's own spins. The spins are in the lowest collinear order that was found for a cell of 60 atoms, with opposed sublattices.

```
       N       E                     dE             d eps       ncg     rms          rms(c)
DAV:   1     0.327243647839E+05    0.32724E+05   -0.35915E+05 12045   0.499E+03
DAV:   2     0.102965823526E+05   -0.22428E+05   -0.21424E+05 10905   0.222E+03
DAV:   3     0.752419682733E+03   -0.95442E+04   -0.93385E+04 13395   0.101E+03
DAV:   4    -0.218902487877E+04   -0.29414E+04   -0.28435E+04 16680   0.651E+02
DAV:   5    -0.274607735470E+04   -0.55705E+03   -0.53134E+03 16800   0.284E+02
DAV:   6    -0.285128617551E+04   -0.10521E+03   -0.10156E+03 16800   0.137E+02    0.219E+02
DAV:   7    -0.253690976186E+04    0.31438E+03   -0.48049E+02 13980   0.963E+01    0.281E+01
DAV:   8    -0.255694682883E+04   -0.20037E+02   -0.17671E+02 16575   0.542E+01    0.360E+01
DAV:   9    -0.256095185395E+04   -0.40050E+01   -0.62301E+01 16260   0.321E+01    0.350E+01
DAV:  10    -0.256417357069E+04   -0.32217E+01   -0.24197E+01 15780   0.209E+01    0.236E+01
DAV:  11    -0.256526387233E+04   -0.10903E+01   -0.99146E+00 16335   0.878E+00    0.189E+01
DAV:  12    -0.256599672405E+04   -0.73285E+00   -0.60151E+00 16155   0.837E+00    0.136E+01
DAV:  13    -0.256695509063E+04   -0.95837E+00   -0.56902E+00 15585   0.739E+00    0.560E+00
DAV:  14    -0.256743176999E+04   -0.47668E+00   -0.21394E+00 15585   0.479E+00    0.554E+00
DAV:  15    -0.256772406359E+04   -0.29229E+00   -0.83736E-01 15330   0.315E+00    0.373E+00
DAV:  16    -0.256787928175E+04   -0.15522E+00   -0.45488E-01 15405   0.268E+00    0.194E+00
DAV:  17    -0.256796197964E+04   -0.82698E-01   -0.25786E-01 16020   0.180E+00    0.211E+00
DAV:  18    -0.256800963457E+04   -0.47655E-01   -0.10297E-01 15630   0.118E+00    0.136E+00
DAV:  19    -0.256804463504E+04   -0.35000E-01   -0.86979E-02 14775   0.972E-01    0.704E-01
DAV:  20    -0.256806036583E+04   -0.15731E-01   -0.50480E-02 16035   0.727E-01    0.633E-01
DAV:  21    -0.256806973533E+04   -0.93695E-02   -0.21635E-02 14655   0.392E-01    0.946E-01
DAV:  22    -0.256806718056E+04    0.25548E-02   -0.77888E-03 13485   0.331E-01    0.807E-01
DAV:  23    -0.256806801644E+04   -0.83588E-03   -0.43562E-03 11295   0.180E-01    0.694E-01
DAV:  24    -0.256806733419E+04    0.68225E-03   -0.33927E-02 14655   0.484E-01    0.625E-01
DAV:  25    -0.256806430855E+04    0.30256E-02   -0.24630E-02 14745   0.361E-01    0.735E-01
DAV:  26    -0.256806448714E+04   -0.17859E-03   -0.27620E-03 12180   0.143E-01    0.744E-01
DAV:  27    -0.256806410574E+04    0.38140E-03   -0.52540E-04  9675   0.678E-02    0.754E-01
DAV:  28    -0.256806761481E+04   -0.35091E-02   -0.41801E-03 11775   0.181E-01    0.696E-01
DAV:  29    -0.256807363746E+04   -0.60227E-02   -0.16187E-02 13725   0.281E-01    0.663E-01
DAV:  30    -0.256807564013E+04   -0.20027E-02   -0.31625E-03 12285   0.124E-01    0.678E-01
DAV:  31    -0.256807634228E+04   -0.70215E-03   -0.74398E-04 10155   0.637E-02    0.691E-01
DAV:  32    -0.256807381550E+04    0.25268E-02   -0.41918E-03 10785   0.170E-01    0.667E-01
DAV:  33    -0.256807486243E+04   -0.10469E-02   -0.10471E-03 10005   0.969E-02    0.680E-01
DAV:  34    -0.256807571998E+04   -0.85754E-03   -0.30640E-03 10500   0.134E-01    0.736E-01
DAV:  35    -0.256807513751E+04    0.58247E-03   -0.11426E-02 11775   0.262E-01    0.647E-01
DAV:  36    -0.256807908964E+04   -0.39521E-02   -0.13101E-02 13920   0.291E-01    0.620E-01
DAV:  37    -0.256808610259E+04   -0.70130E-02   -0.19454E-02 14205   0.292E-01    0.103E+00
DAV:  38    -0.256808372596E+04    0.23766E-02   -0.10223E-02 13500   0.265E-01    0.759E-01
DAV:  39    -0.256808555995E+04   -0.18340E-02   -0.29686E-03 12225   0.137E-01    0.771E-01
DAV:  40    -0.256807814688E+04    0.74131E-02   -0.97262E-02 14340   0.567E-01    0.526E-01
DAV:  41    -0.256808287602E+04   -0.47291E-02   -0.10030E-02 14190   0.246E-01    0.505E-01
DAV:  42    -0.256808244558E+04    0.43044E-03   -0.12539E-03 11940   0.106E-01    0.519E-01
DAV:  43    -0.256808404501E+04   -0.15994E-02   -0.18834E-03  9915   0.128E-01    0.475E-01
DAV:  44    -0.256808678792E+04   -0.27429E-02   -0.91566E-03 13680   0.277E-01    0.432E-01
DAV:  45    -0.256809070679E+04   -0.39189E-02   -0.19074E-02 13800   0.376E-01    0.416E-01
DAV:  46    -0.256809324537E+04   -0.25386E-02   -0.87612E-03 13935   0.233E-01    0.365E-01
DAV:  47    -0.256809578383E+04   -0.25385E-02   -0.85962E-03 12390   0.245E-01    0.322E-01
DAV:  48    -0.256809705657E+04   -0.12727E-02   -0.53150E-03 13800   0.183E-01    0.251E-01
DAV:  49    -0.256809938781E+04   -0.23312E-02   -0.88346E-03 12915   0.252E-01    0.267E-01
DAV:  50    -0.256810317773E+04   -0.37899E-02   -0.33738E-02 13965   0.372E-01    0.504E-01
DAV:  51    -0.256810176372E+04    0.14140E-02   -0.44635E-02 13560   0.364E-01    0.175E-01
DAV:  52    -0.256810308674E+04   -0.13230E-02   -0.35459E-03 12420   0.134E-01    0.176E-01
DAV:  53    -0.256810405240E+04   -0.96565E-03   -0.19017E-03 10920   0.127E-01    0.164E-01
DAV:  54    -0.256810486038E+04   -0.80798E-03   -0.18186E-03 10785   0.117E-01    0.163E-01
DAV:  55    -0.256810548204E+04   -0.62166E-03   -0.11316E-03 11055   0.100E-01    0.154E-01
DAV:  56    -0.256810697656E+04   -0.14945E-02   -0.10350E-02 12810   0.362E-01    0.134E-01
DAV:  57    -0.256810890364E+04   -0.19271E-02   -0.18966E-02 14100   0.375E-01    0.161E-01
DAV:  58    -0.256811013485E+04   -0.12312E-02   -0.40325E-03 12675   0.166E-01    0.161E-01
DAV:  59    -0.256811087961E+04   -0.74476E-03   -0.52781E-03 11865   0.211E-01    0.163E-01
DAV:  60    -0.256811111773E+04   -0.23812E-03   -0.40461E-03 12435   0.174E-01    0.157E-01
DAV:  61    -0.256811093868E+04    0.17904E-03   -0.24481E-03 11895   0.131E-01    0.136E-01
DAV:  62    -0.256811109844E+04   -0.15976E-03   -0.12302E-03 11280   0.945E-02    0.104E-01
DAV:  63    -0.256811118284E+04   -0.84402E-04   -0.49270E-04 10380   0.747E-02    0.985E-02
DAV:  64    -0.256811108303E+04    0.99811E-04   -0.18232E-03 10650   0.173E-01    0.678E-02
DAV:  65    -0.256811128628E+04   -0.20325E-03   -0.99163E-04  9945   0.134E-01    0.638E-02
DAV:  66    -0.256811138893E+04   -0.10265E-03   -0.41555E-04 10320   0.716E-02    0.404E-02
DAV:  67    -0.256811140832E+04   -0.19391E-04   -0.91271E-04 10320   0.897E-02    0.372E-02
DAV:  68    -0.256811148935E+04   -0.81028E-04   -0.23991E-04  9525   0.391E-02    0.491E-02
DAV:  69    -0.256811148802E+04    0.13297E-05   -0.23324E-05  6540   0.247E-02
   1 F= -.25681115E+04 E0= -.25681082E+04  d E =-.656261E-02  mag=    -9.5551
```

This is critic2's table, with the atoms in order of atomic number. Volumes are in bohr³, each of 0.14818 Å³. The last column has the valence electrons in each basin, and the columns cp, ncp and mult, which label the sites, aren't used. Nor are Pop and Lap, the sums of the whole density and its Laplacian, which the cusps spoil.

```
* Integrated atomic properties
# Integrable properties 1 to 4
# Id   cp   ncp   Name  Z   mult     Volume            Pop             Lap          electrons
  1    1    1      V    23  --   9.53887064E+01  2.16306863E+01 -7.58496322E+00  1.20012945E+01
  2    2    2      V    23  --   9.36043465E+01  2.13685407E+01 -4.59199874E+00  1.21923431E+01
  3    3    3      V    23  --   9.84586201E+01  2.13073170E+01 -1.75545463E+00  1.19521214E+01
  4    4    4      V    23  --   1.00431749E+02  2.09043544E+01 -1.09892161E+00  1.19075701E+01
  5    5    5      V    23  --   9.43409864E+01  2.16571580E+01 -2.46476116E+00  1.19577940E+01
  6    6    6      V    23  --   8.94019739E+01  2.51501339E+01  4.05052950E+00  1.20321701E+01
  7    7    7      V    23  --   9.85505507E+01  2.20286777E+01  8.82788114E-01  1.20826802E+01
  8    8    8      V    23  --   1.01263517E+02  2.12922908E+01  2.96423773E+00  1.19282821E+01
  9    9    9      V    23  --   9.41066490E+01  2.40868086E+01 -1.71238563E+00  1.20039698E+01
  10   10   10     V    23  --   9.44619693E+01  2.38593383E+01 -1.48720912E+01  1.19824393E+01
  11   11   11     V    23  --   1.06561602E+02  2.58394980E+01  6.55095779E+00  1.18956291E+01
  12   12   12     V    23  --   9.76186778E+01  2.10634535E+01  5.69441808E+00  1.19954006E+01
  13   13   13     Sr   38  --   1.42487027E+02  3.50838078E+01  1.54426666E-01  8.56405736E+00
  14   14   14     Sr   38  --   1.36517140E+02  3.59900575E+01 -5.57992928E-01  8.58397278E+00
  15   15   15     Sr   38  --   1.39392851E+02  5.37464968E+01  1.33974002E+00  8.56703911E+00
  16   16   16     Sr   38  --   1.42233525E+02  3.76445455E+01  9.78982943E-01  8.55244238E+00
  17   17   17     Sr   38  --   1.39628469E+02  3.51219018E+01  1.34665106E+00  8.57422301E+00
  18   18   18     Sr   38  --   1.43875346E+02  3.49747800E+01  6.16674145E-03  8.55696060E+00
  19   19   19     Sr   38  --   1.45610597E+02  3.50694831E+01  1.68329576E-01  8.54042998E+00
  20   20   20     Sr   38  --   1.41178865E+02  3.68066745E+01  1.70039139E+00  8.55851379E+00
  21   21   21     Sr   38  --   1.41881152E+02  3.51066087E+01  1.10019620E-01  8.56366276E+00
  22   22   22     Sr   38  --   1.41722399E+02  3.50752706E+01 -3.79837072E-02  8.57357269E+00
  23   23   23     Sr   38  --   1.43609277E+02  3.55218412E+01  4.55696055E-01  8.55294309E+00
  24   24   24     Sr   38  --   1.45757177E+02  3.50903708E+01 -1.28849668E+00  8.53888346E+00
  25   25   25     Po   84  --   2.69916369E+02  7.94386204E+01 -3.27538626E+00  1.84201508E+01
  26   26   26     Po   84  --   2.66374230E+02  7.86087910E+01 -2.68530727E+00  1.84726448E+01
  27   27   27     Po   84  --   2.61182813E+02  8.38012808E+01 -1.70827581E+00  1.87995587E+01
  28   28   28     Po   84  --   2.99574746E+02  7.79164075E+01  4.57002441E+00  1.88174475E+01
  29   29   29     Po   84  --   2.69761932E+02  1.09439801E+02 -3.69223627E+00  1.87502167E+01
  30   30   30     Po   84  --   2.45861185E+02  9.80297808E+01  4.75554543E+00  1.88242935E+01
  31   31   31     Po   84  --   3.14953641E+02  7.88802634E+01  2.27966826E+00  1.91201258E+01
  32   32   32     Po   84  --   3.02341403E+02  7.97689318E+01 -6.16689918E-01  1.91345216E+01
  33   33   33     Po   84  --   3.24436217E+02  8.11649849E+01  9.85213370E+00  1.91597267E+01
  34   34   34     Po   84  --   3.38206596E+02  9.51019689E+01 -1.73029121E+01  1.91472867E+01
  35   35   35     Po   84  --   2.71189037E+02  8.07403981E+01 -2.02205279E+00  1.84961988E+01
  36   36   36     Po   84  --   2.70419062E+02  7.77109103E+01  7.57644018E-01  1.85319279E+01
  37   37   37     Po   84  --   2.79208300E+02  9.06858470E+01 -2.71374700E+00  1.85519826E+01
  38   38   38     Po   84  --   2.73922266E+02  8.83478849E+01  2.37794758E+00  1.85186602E+01
  39   39   39     Po   84  --   3.06115991E+02  8.15289830E+01 -2.96161292E+00  1.88122849E+01
  40   40   40     Po   84  --   2.75840375E+02  8.01930248E+01 -3.10445063E+00  1.88406546E+01
  41   41   41     Po   84  --   2.65326724E+02  1.14501495E+02  2.28008477E+01  1.87638048E+01
  42   42   42     Po   84  --   2.74103973E+02  7.79909431E+01  1.66655059E+00  1.86816457E+01
  43   43   43     Po   84  --   3.20834575E+02  8.08754110E+01 -2.36780178E+00  1.91055466E+01
  44   44   44     Po   84  --   3.33278019E+02  9.19925115E+01 -6.44673161E+00  1.91550685E+01
  45   45   45     Po   84  --   3.52585950E+02  8.25699236E+01  3.47619620E+00  1.91844781E+01
  46   46   46     Po   84  --   3.24570214E+02  8.70426084E+01  1.25159410E+00  1.91796441E+01
  47   47   47     Po   84  --   2.79612862E+02  8.60894766E+01  1.98727355E+00  1.84805620E+01
  48   48   48     Po   84  --   2.70076712E+02  8.54254446E+01  6.75610608E-01  1.84093796E+01
  49   49   49     Po   84  --   2.69589207E+02  8.20119931E+01  1.37538294E+00  1.84687413E+01
  50   50   50     Po   84  --   2.67989341E+02  7.84093418E+01  3.08512052E+00  1.84364877E+01
  51   51   51     Po   84  --   2.81566666E+02  9.08390333E+01 -4.18817163E+00  1.89063068E+01
  52   52   52     Po   84  --   2.87252665E+02  9.52040773E+01 -1.27116655E+01  1.89261396E+01
  53   53   53     Po   84  --   2.55915079E+02  7.78327326E+01  1.17892362E+01  1.87971559E+01
  54   54   54     Po   84  --   2.66026727E+02  7.83604449E+01 -4.01003409E+00  1.88065163E+01
  55   55   55     Po   84  --   3.19503010E+02  8.62814715E+01  5.64864914E+00  1.91430845E+01
  56   56   56     Po   84  --   3.10114666E+02  8.02067159E+01  1.15764547E+00  1.91586627E+01
  57   57   57     Po   84  --   3.43470020E+02  7.92703907E+01  8.58110369E-01  1.92059413E+01
  58   58   58     Po   84  --   3.47798327E+02  8.07272956E+01 -1.62134256E+00  1.92086976E+01
  59   59   59     Po   84  --   2.75054587E+02  7.99876181E+01  3.03614579E+00  1.84459286E+01
  60   60   60     Po   84  --   2.79294341E+02  8.76220172E+01 -2.41119425E+00  1.84801313E+01
------------------------------------------------------------------------------------------------
  Sum                            1.33613510E+04  3.78001892E+03 -3.50977913E-10  9.24000000E+02
```

critic2 took 17.4 s, reading the grids included, with 16 threads (AMD EPYC).

The basins hold 924.000 of the cell's 924 valence electrons, and fill 1979.95 of its 1979.95 Å³. An atom's charge is the valence count that the calculation gives it, less the electrons N in its basin. Its radius is that of a sphere of the basin's volume.

The moments are sums of VASP's spin density in soft-edged spheres round the atoms, as large as can be without overlapping (radii V 1.16 Å, Po 1.22 Å). They miss the spin between the spheres, so they can lie below VASP's projected moments.

| Site | Atoms | Fractional position | Valence | N | Charge (e) | Volume (Å³) | Radius (Å) | Moment in a sphere (μB) |
| --- | --- | --- | --- | --- | --- | --- | --- | --- |
| Sr1 | 1 | 0.743 0.006 0.187 | 10 | 8.564 | +1.436 | 21.11 | 1.71 | 0.00 |
| Sr2 | 1 | 0.227 0.011 0.181 | 10 | 8.584 | +1.416 | 20.23 | 1.69 | 0.00 |
| Sr3 | 1 | 0.890 0.176 0.824 | 10 | 8.567 | +1.433 | 20.66 | 1.70 | 0.00 |
| Sr4 | 1 | 0.085 0.843 0.810 | 10 | 8.552 | +1.448 | 21.08 | 1.71 | 0.00 |
| Sr5 | 1 | 0.053 0.345 0.185 | 10 | 8.574 | +1.426 | 20.69 | 1.70 | 0.00 |
| Sr6 | 1 | 0.558 0.340 0.188 | 10 | 8.557 | +1.443 | 21.32 | 1.72 | 0.00 |
| Sr7 | 1 | 0.226 0.506 0.804 | 10 | 8.540 | +1.460 | 21.58 | 1.73 | 0.00 |
| Sr8 | 1 | 0.411 0.175 0.811 | 10 | 8.559 | +1.441 | 20.92 | 1.71 | 0.00 |
| Sr9 | 1 | 0.395 0.668 0.187 | 10 | 8.564 | +1.436 | 21.02 | 1.71 | 0.00 |
| Sr10 | 1 | 0.918 0.675 0.188 | 10 | 8.574 | +1.426 | 21.00 | 1.71 | 0.00 |
| Sr11 | 1 | 0.559 0.843 0.815 | 10 | 8.553 | +1.447 | 21.28 | 1.72 | 0.00 |
| Sr12 | 1 | 0.741 0.507 0.809 | 10 | 8.539 | +1.461 | 21.60 | 1.73 | 0.00 |
| V1 | 1 | 0.475 0.005 0.409 | 13 | 12.001 | +0.999 | 14.14 | 1.50 | +2.39 |
| V2 | 1 | 0.561 0.182 0.419 | 13 | 12.192 | +0.808 | 13.87 | 1.49 | +1.73 |
| V3 | 1 | 0.290 0.977 0.576 | 13 | 11.952 | +1.048 | 14.59 | 1.52 | -2.29 |
| V4 | 1 | 0.997 0.372 0.581 | 13 | 11.908 | +1.092 | 14.88 | 1.53 | -2.24 |
| V5 | 1 | 0.981 0.509 0.406 | 13 | 11.958 | +1.042 | 13.98 | 1.49 | -2.36 |
| V6 | 1 | 0.826 0.181 0.420 | 13 | 12.032 | +0.968 | 13.25 | 1.47 | -2.19 |
| V7 | 1 | 0.602 0.263 0.569 | 13 | 12.083 | +0.917 | 14.60 | 1.52 | -1.99 |
| V8 | 1 | 0.421 0.719 0.577 | 13 | 11.928 | +1.072 | 15.01 | 1.53 | +2.24 |
| V9 | 1 | 0.304 0.833 0.394 | 13 | 12.004 | +0.996 | 13.95 | 1.49 | -2.41 |
| V10 | 1 | 0.633 0.682 0.403 | 13 | 11.982 | +1.018 | 14.00 | 1.50 | +2.38 |
| V11 | 1 | 0.953 0.630 0.584 | 13 | 11.896 | +1.104 | 15.79 | 1.56 | -2.22 |
| V12 | 1 | 0.718 0.077 0.585 | 13 | 11.995 | +1.005 | 14.47 | 1.51 | -2.13 |
| Po1 | 1 | 0.484 0.006 0.007 | 18 | 18.420 | -0.420 | 40.00 | 2.12 | 0.00 |
| Po2 | 1 | 0.319 0.840 0.002 | 18 | 18.473 | -0.473 | 39.47 | 2.11 | 0.00 |
| Po3 | 1 | 0.910 0.182 0.598 | 18 | 18.800 | -0.800 | 38.70 | 2.10 | +0.12 |
| Po4 | 1 | 0.131 0.845 0.563 | 18 | 18.817 | -0.817 | 44.39 | 2.20 | -0.01 |
| Po5 | 1 | 0.035 0.302 0.412 | 18 | 18.750 | -0.750 | 39.97 | 2.12 | +0.12 |
| Po6 | 1 | 0.168 0.036 0.408 | 18 | 18.824 | -0.824 | 36.43 | 2.06 | 0.00 |
| Po7 | 1 | 0.093 0.840 0.253 | 18 | 19.120 | -1.120 | 46.67 | 2.23 | 0.00 |
| Po8 | 1 | 0.890 0.178 0.230 | 18 | 19.134 | -1.134 | 44.80 | 2.20 | +0.05 |
| Po9 | 1 | 0.236 0.017 0.758 | 18 | 19.160 | -1.160 | 48.08 | 2.26 | +0.05 |
| Po10 | 1 | 0.743 0.999 0.751 | 18 | 19.147 | -1.147 | 50.12 | 2.29 | +0.05 |
| Po11 | 1 | 0.156 0.179 0.001 | 18 | 18.496 | -0.496 | 40.19 | 2.12 | +0.01 |
| Po12 | 1 | 0.989 0.001 0.002 | 18 | 18.532 | -0.532 | 40.07 | 2.12 | 0.00 |
| Po13 | 1 | 0.812 0.349 0.005 | 18 | 18.552 | -0.552 | 41.37 | 2.15 | 0.00 |
| Po14 | 1 | 0.643 0.167 0.000 | 18 | 18.519 | -0.519 | 40.59 | 2.13 | 0.00 |
| Po15 | 1 | 0.197 0.473 0.546 | 18 | 18.812 | -0.812 | 45.36 | 2.21 | +0.11 |
| Po16 | 1 | 0.405 0.150 0.565 | 18 | 18.841 | -0.841 | 40.88 | 2.14 | -0.02 |
| Po17 | 1 | 0.375 0.635 0.421 | 18 | 18.764 | -0.764 | 39.32 | 2.11 | -0.07 |
| Po18 | 1 | 0.586 0.359 0.415 | 18 | 18.682 | -0.682 | 40.62 | 2.13 | +0.01 |
| Po19 | 1 | 0.409 0.165 0.266 | 18 | 19.105 | -1.105 | 47.54 | 2.25 | -0.04 |
| Po20 | 1 | 0.216 0.495 0.263 | 18 | 19.155 | -1.155 | 49.39 | 2.28 | +0.01 |
| Po21 | 1 | 0.563 0.344 0.740 | 18 | 19.184 | -1.184 | 52.25 | 2.32 | +0.04 |
| Po22 | 1 | 0.068 0.335 0.760 | 18 | 19.180 | -1.180 | 48.10 | 2.26 | +0.05 |
| Po23 | 1 | 0.480 0.505 0.001 | 18 | 18.481 | -0.481 | 41.43 | 2.15 | 0.00 |
| Po24 | 1 | 0.314 0.339 0.999 | 18 | 18.409 | -0.409 | 40.02 | 2.12 | 0.00 |
| Po25 | 1 | 0.157 0.667 0.001 | 18 | 18.469 | -0.469 | 39.95 | 2.12 | 0.00 |
| Po26 | 1 | 0.982 0.513 0.997 | 18 | 18.436 | -0.436 | 39.71 | 2.12 | +0.01 |
| Po27 | 1 | 0.576 0.846 0.546 | 18 | 18.906 | -0.906 | 41.72 | 2.15 | 0.00 |
| Po28 | 1 | 0.749 0.533 0.552 | 18 | 18.926 | -0.926 | 42.57 | 2.17 | +0.06 |
| Po29 | 1 | 0.781 0.999 0.419 | 18 | 18.797 | -0.797 | 37.92 | 2.08 | 0.00 |
| Po30 | 1 | 0.920 0.709 0.415 | 18 | 18.806 | -0.806 | 39.42 | 2.11 | +0.06 |
| Po31 | 1 | 0.744 0.527 0.267 | 18 | 19.143 | -1.143 | 47.35 | 2.24 | 0.00 |
| Po32 | 1 | 0.544 0.844 0.277 | 18 | 19.159 | -1.159 | 45.95 | 2.22 | -0.02 |
| Po33 | 1 | 0.900 0.687 0.758 | 18 | 19.206 | -1.206 | 50.90 | 2.30 | +0.05 |
| Po34 | 1 | 0.408 0.669 0.755 | 18 | 19.209 | -1.209 | 51.54 | 2.31 | -0.04 |
| Po35 | 1 | 0.821 0.840 0.001 | 18 | 18.446 | -0.446 | 40.76 | 2.13 | 0.00 |
| Po36 | 1 | 0.646 0.681 0.006 | 18 | 18.480 | -0.480 | 41.39 | 2.15 | 0.00 |

For an error bar the charges were found again in r²SCAN+U with lighter settings: 500 eV, a 1×1×1 mesh, a grid of 120×180×180 points and no rVV10.

```
* Integrated atomic properties
# Integrable properties 1 to 4
# Id   cp   ncp   Name  Z   mult     Volume            Pop             Lap          electrons
  1    1    1      V    23  --   9.49719788E+01  2.14410437E+01 -3.53950806E-01  1.19805584E+01
  2    2    2      V    23  --   9.25405048E+01  2.11750181E+01 -4.03497624E+00  1.21876538E+01
  3    3    3      V    23  --   9.76748858E+01  2.11735908E+01  2.56103541E+00  1.19175911E+01
  4    4    4      V    23  --   1.00275222E+02  2.08434284E+01  1.45286636E-02  1.18996318E+01
  5    5    5      V    23  --   9.38289747E+01  2.11445678E+01 -2.07288934E+00  1.19271725E+01
  6    6    6      V    23  --   8.91641836E+01  2.10249380E+01  1.29866614E+00  1.20202253E+01
  7    7    7      V    23  --   9.85183187E+01  2.07726535E+01  3.92461472E-01  1.20817103E+01
  8    8    8      V    23  --   1.00732712E+02  2.10270168E+01  2.47672192E+00  1.19098735E+01
  9    9    9      V    23  --   9.31447161E+01  2.15981497E+01 -2.61166974E+00  1.19462963E+01
  10   10   10     V    23  --   9.45770850E+01  2.08474810E+01 -4.21908948E+00  1.19968779E+01
  11   11   11     V    23  --   1.06411741E+02  2.10848895E+01 -3.55734292E+00  1.18872772E+01
  12   12   12     V    23  --   9.71909573E+01  2.24423729E+01  1.85481628E+00  1.19768228E+01
  13   13   13     Sr   38  --   1.42500972E+02  3.55079827E+01 -1.15977931E+00  8.55976876E+00
  14   14   14     Sr   38  --   1.36480788E+02  3.49696404E+01 -1.96220226E+00  8.57925966E+00
  15   15   15     Sr   38  --   1.39325704E+02  3.49247269E+01  4.02195745E+00  8.56085434E+00
  16   16   16     Sr   38  --   1.42125331E+02  3.68546088E+01 -4.49627576E-01  8.54554828E+00
  17   17   17     Sr   38  --   1.39585062E+02  3.49854729E+01 -4.17890140E-01  8.57023037E+00
  18   18   18     Sr   38  --   1.43881079E+02  3.97299187E+01 -3.89015041E+00  8.55111494E+00
  19   19   19     Sr   38  --   1.45498033E+02  3.59475418E+01 -1.23600092E+00  8.53479754E+00
  20   20   20     Sr   38  --   1.40976935E+02  3.50848110E+01  8.00733260E-01  8.55081654E+00
  21   21   21     Sr   38  --   1.41779437E+02  3.48540817E+01  4.25400953E-01  8.56046411E+00
  22   22   22     Sr   38  --   1.41694110E+02  3.49684013E+01 -1.34404035E-01  8.57194069E+00
  23   23   23     Sr   38  --   1.43481393E+02  3.59165225E+01  1.88626852E+00  8.54769953E+00
  24   24   24     Sr   38  --   1.45629637E+02  3.51587058E+01 -4.21289526E-01  8.53219134E+00
  25   25   25     Po   84  --   2.67879541E+02  9.01632379E+01  1.03898323E+00  1.83669464E+01
  26   26   26     Po   84  --   2.67649959E+02  7.86401433E+01  2.10383523E+00  1.85020050E+01
  27   27   27     Po   84  --   2.62560220E+02  8.14054387E+01  8.63986930E-01  1.88320777E+01
  28   28   28     Po   84  --   2.99168275E+02  8.20980366E+01  3.14024937E+00  1.88187849E+01
  29   29   29     Po   84  --   2.69650965E+02  8.02705429E+01  1.09457720E+00  1.87497070E+01
  30   30   30     Po   84  --   2.46104771E+02  7.77351440E+01  7.91598209E-01  1.88395551E+01
  31   31   31     Po   84  --   3.12509799E+02  8.10525046E+01  9.39303467E-01  1.90685799E+01
  32   32   32     Po   84  --   3.03003571E+02  7.97392125E+01  4.10015112E+00  1.91523152E+01
  33   33   33     Po   84  --   3.23829690E+02  7.91518232E+01  1.46320169E+01  1.91666497E+01
  34   34   34     Po   84  --   3.39128152E+02  1.03967856E+02 -1.73971273E+01  1.91731538E+01
  35   35   35     Po   84  --   2.70859177E+02  9.05608893E+01 -1.24439845E+00  1.84881784E+01
  36   36   36     Po   84  --   2.72942720E+02  8.00205339E+01 -1.39288450E+00  1.85933673E+01
  37   37   37     Po   84  --   2.81692547E+02  8.11055135E+01  1.78635091E+00  1.86120166E+01
  38   38   38     Po   84  --   2.73165610E+02  9.53169315E+01 -2.22607142E+00  1.85017652E+01
  39   39   39     Po   84  --   3.05377230E+02  7.92363562E+01  3.63270542E+00  1.88045340E+01
  40   40   40     Po   84  --   2.77680657E+02  7.95017897E+01 -3.84771906E+00  1.88922463E+01
  41   41   41     Po   84  --   2.65365309E+02  8.92811811E+01  4.64568067E+00  1.87764284E+01
  42   42   42     Po   84  --   2.77810765E+02  7.84855742E+01  9.63513456E+00  1.87605335E+01
  43   43   43     Po   84  --   3.22774598E+02  9.44751917E+01  6.89476667E-01  1.91413238E+01
  44   44   44     Po   84  --   3.32191689E+02  8.88728499E+01  1.56487542E+00  1.91442328E+01
  45   45   45     Po   84  --   3.53664052E+02  8.07900510E+01  2.64652233E+00  1.92097820E+01
  46   46   46     Po   84  --   3.24284303E+02  8.14384430E+01 -1.90565892E+00  1.91842502E+01
  47   47   47     Po   84  --   2.80903774E+02  7.82204464E+01 -6.09756904E-01  1.85070154E+01
  48   48   48     Po   84  --   2.67897461E+02  8.58442208E+01  4.67505140E+00  1.83530134E+01
  49   49   49     Po   84  --   2.69836608E+02  1.00188718E+02 -5.31690629E+00  1.84720975E+01
  50   50   50     Po   84  --   2.67209517E+02  7.77293023E+01 -2.57486624E-02  1.84191627E+01
  51   51   51     Po   84  --   2.81494061E+02  7.99055286E+01 -7.61510308E-01  1.89077084E+01
  52   52   52     Po   84  --   2.85909842E+02  9.03130723E+01 -5.67800682E+00  1.89084812E+01
  53   53   53     Po   84  --   2.58426769E+02  7.84614414E+01 -2.01513678E+00  1.88674919E+01
  54   54   54     Po   84  --   2.64962992E+02  7.79538398E+01 -2.46690221E+00  1.87587547E+01
  55   55   55     Po   84  --   3.19272458E+02  9.49448718E+01 -3.99014930E+00  1.91498286E+01
  56   56   56     Po   84  --   3.09800468E+02  9.54834307E+01  5.29969291E-01  1.91642144E+01
  57   57   57     Po   84  --   3.43192476E+02  7.94050353E+01  3.84460773E-01  1.92019252E+01
  58   58   58     Po   84  --   3.47485115E+02  8.30479773E+01 -1.79721902E+00  1.92134482E+01
  59   59   59     Po   84  --   2.74420645E+02  7.97736253E+01 -1.12009097E+00  1.84234762E+01
  60   60   60     Po   84  --   2.79255455E+02  7.80980735E+01  3.68903053E+00  1.84785856E+01
------------------------------------------------------------------------------------------------
  Sum                            1.33613510E+04  3.71615639E+03 -1.69750436E-10  9.24000013E+02
```

critic2 took 15.0 s, reading the grids included, with 16 threads (AMD EPYC).

Then they were found with those settings in the hybrid HSE06, with no U.

```
       N       E                     dE             d eps       ncg     rms          rms(c)
DAV:   1    -0.413288097396E+03   -0.41329E+03   -0.14371E+01  2940   0.118E+01    0.715E+00
DAV:   2    -0.413505642005E+03   -0.21754E+00   -0.11660E+00  4050   0.484E+00    0.165E+01
DAV:   3    -0.413522403357E+03   -0.16761E-01   -0.12942E-01  2760   0.152E+00    0.181E+01
DAV:   4    -0.413522646316E+03   -0.24296E-03   -0.40900E-02  2400   0.832E-01    0.178E+01
DAV:   5    -0.413521188717E+03    0.14576E-02   -0.22415E-02  2250   0.603E-01    0.165E+01
DAV:   6    -0.413519521863E+03    0.16669E-02   -0.15553E-02  1950   0.516E-01    0.150E+01
DAV:   7    -0.413518517504E+03    0.10044E-02   -0.16332E-02  2010   0.466E-01    0.136E+01
DAV:   8    -0.413518361684E+03    0.15582E-03   -0.12616E-02  1890   0.464E-01    0.123E+01
DAV:   9    -0.413519151494E+03   -0.78981E-03   -0.15155E-02  2040   0.417E-01    0.112E+01
DAV:  10    -0.413520607509E+03   -0.14560E-02   -0.12840E-02  1830   0.409E-01    0.101E+01
DAV:  11    -0.413522419519E+03   -0.18120E-02   -0.12173E-02  1740   0.376E-01    0.912E+00
DAV:  12    -0.413524992375E+03   -0.25729E-02   -0.17137E-02  1920   0.377E-01    0.823E+00
DAV:  13    -0.413528079948E+03   -0.30876E-02   -0.15310E-02  1920   0.393E-01    0.744E+00
DAV:  14    -0.413531460567E+03   -0.33806E-02   -0.16380E-02  1710   0.372E-01    0.672E+00
DAV:  15    -0.413535543419E+03   -0.40829E-02   -0.21516E-02  2250   0.387E-01    0.608E+00
DAV:  16    -0.413539910943E+03   -0.43675E-02   -0.18517E-02  1830   0.409E-01    0.551E+00
DAV:  17    -0.413544479994E+03   -0.45691E-02   -0.22187E-02  2280   0.392E-01    0.500E+00
DAV:  18    -0.413548964758E+03   -0.44848E-02   -0.18500E-02  1950   0.399E-01    0.454E+00
DAV:  19    -0.413553212871E+03   -0.42481E-02   -0.21323E-02  2250   0.391E-01    0.413E+00
DAV:  20    -0.413556988653E+03   -0.37758E-02   -0.15892E-02  1920   0.389E-01    0.377E+00
DAV:  21    -0.413560182125E+03   -0.31935E-02   -0.17312E-02  2190   0.366E-01    0.344E+00
DAV:  22    -0.413562826338E+03   -0.26442E-02   -0.12762E-02  1980   0.359E-01    0.314E+00
DAV:  23    -0.413564777800E+03   -0.19515E-02   -0.11837E-02  2100   0.328E-01    0.287E+00
DAV:  24    -0.413566322259E+03   -0.15445E-02   -0.10290E-02  1920   0.313E-01    0.263E+00
DAV:  25    -0.413567337753E+03   -0.10155E-02   -0.75834E-03  1890   0.291E-01    0.241E+00
DAV:  26    -0.413567985606E+03   -0.64785E-03   -0.68323E-03  1830   0.286E-01    0.221E+00
DAV:  27    -0.413568529453E+03   -0.54385E-03   -0.73029E-03  1890   0.249E-01    0.202E+00
DAV:  28    -0.413568722013E+03   -0.19256E-03   -0.32437E-03  1590   0.239E-01    0.186E+00
DAV:  29    -0.413568687298E+03    0.34715E-04   -0.40415E-03  1620   0.227E-01    0.170E+00
DAV:  30    -0.413568725364E+03   -0.38066E-04   -0.47851E-03  1620   0.216E-01    0.157E+00
DAV:  31    -0.413568714064E+03    0.11300E-04   -0.33545E-03  1590   0.209E-01    0.144E+00
DAV:  32    -0.413568665557E+03    0.48507E-04   -0.32949E-03  1590   0.186E-01    0.132E+00
DAV:  33    -0.413568516708E+03    0.14885E-03   -0.17732E-03  1530   0.190E-01
   1 F= -.41356852E+03 E0= -.41356852E+03  d E =-.836342E-26  mag=    -6.0000
```

```
* Integrated atomic properties
# Integrable properties 1 to 4
# Id   cp   ncp   Name  Z   mult     Volume            Pop             Lap          electrons
  1    1    1      V    23  --   9.75058656E+01  2.15028180E+01 -6.52895576E-01  1.20416225E+01
  2    2    2      V    23  --   9.41957009E+01  2.12168450E+01 -4.14515820E+00  1.22295714E+01
  3    3    3      V    23  --   1.00281602E+02  2.12398529E+01  2.89110713E+00  1.19835606E+01
  4    4    4      V    23  --   1.02425576E+02  2.08944335E+01  3.83179864E-01  1.19505740E+01
  5    5    5      V    23  --   9.52024156E+01  2.11597873E+01 -1.67198435E+00  1.19478329E+01
  6    6    6      V    23  --   9.12353337E+01  2.10764941E+01  2.69247187E+00  1.20718591E+01
  7    7    7      V    23  --   1.00397222E+02  2.08171126E+01  7.95475589E-02  1.21262221E+01
  8    8    8      V    23  --   1.02974102E+02  2.10761500E+01  1.74349454E+00  1.19574265E+01
  9    9    9      V    23  --   9.41808157E+01  2.16051696E+01 -1.12001777E+00  1.19555614E+01
  10   10   10     V    23  --   9.69286122E+01  2.09074253E+01 -4.35224771E+00  1.20555549E+01
  11   11   11     V    23  --   1.07817360E+02  2.11143158E+01  6.14636860E-01  1.19168911E+01
  12   12   12     V    23  --   9.90948023E+01  2.24865577E+01  2.07245246E+00  1.20212647E+01
  13   13   13     Sr   38  --   1.42500949E+02  3.55115486E+01 -7.80659685E-01  8.56293101E+00
  14   14   14     Sr   38  --   1.36327503E+02  3.49760502E+01 -1.73943329E+00  8.58360802E+00
  15   15   15     Sr   38  --   1.39298208E+02  3.49298365E+01  3.48252435E+00  8.56615400E+00
  16   16   16     Sr   38  --   1.42116689E+02  3.68595736E+01 -4.97896554E-01  8.55035259E+00
  17   17   17     Sr   38  --   1.39427296E+02  3.49891603E+01 -1.72682060E-01  8.57381281E+00
  18   18   18     Sr   38  --   1.43835193E+02  3.97340874E+01 -3.69676766E+00  8.55553266E+00
  19   19   19     Sr   38  --   1.45426841E+02  3.59519872E+01 -1.17001716E+00  8.53936343E+00
  20   20   20     Sr   38  --   1.40944647E+02  3.50890741E+01  8.70633795E-01  8.55554025E+00
  21   21   21     Sr   38  --   1.41756068E+02  3.48584441E+01  5.07560745E-02  8.56442630E+00
  22   22   22     Sr   38  --   1.41677132E+02  3.49718447E+01  1.02838440E-01  8.57521445E+00
  23   23   23     Sr   38  --   1.43420889E+02  3.59218961E+01  2.04676295E+00  8.55274373E+00
  24   24   24     Sr   38  --   1.45554544E+02  3.51631291E+01 -3.20163877E-01  8.53679686E+00
  25   25   25     Po   84  --   2.67831639E+02  9.01555066E+01  1.89352115E+00  1.83591441E+01
  26   26   26     Po   84  --   2.67886425E+02  7.86423688E+01  2.37285196E+00  1.85037240E+01
  27   27   27     Po   84  --   2.60778865E+02  8.13617741E+01  7.09864162E-01  1.87895956E+01
  28   28   28     Po   84  --   2.96723396E+02  8.20379244E+01  2.85623249E+00  1.87621890E+01
  29   29   29     Po   84  --   2.68353634E+02  8.02330427E+01  9.06752947E-01  1.87142564E+01
  30   30   30     Po   84  --   2.45073085E+02  7.77125420E+01  5.68253668E-02  1.88154865E+01
  31   31   31     Po   84  --   3.13717091E+02  8.10993091E+01  2.35342580E+00  1.90997904E+01
  32   32   32     Po   84  --   3.02557480E+02  7.97341936E+01  4.04578202E+00  1.91460807E+01
  33   33   33     Po   84  --   3.23664908E+02  7.91456782E+01  1.42641376E+01  1.91611766E+01
  34   34   34     Po   84  --   3.38580554E+02  1.03953336E+02 -1.64103339E+01  1.91605805E+01
  35   35   35     Po   84  --   2.71180824E+02  9.05621389E+01 -1.42721930E+00  1.84894103E+01
  36   36   36     Po   84  --   2.73285253E+02  8.00242925E+01 -2.00460216E+00  1.85966173E+01
  37   37   37     Po   84  --   2.82166876E+02  8.11116313E+01  1.52813027E+00  1.86179527E+01
  38   38   38     Po   84  --   2.73408446E+02  9.53173773E+01 -2.81856019E+00  1.85022325E+01
  39   39   39     Po   84  --   3.02785540E+02  7.91740964E+01  3.13613543E+00  1.87489105E+01
  40   40   40     Po   84  --   2.75554236E+02  7.94441856E+01 -3.43305333E+00  1.88368233E+01
  41   41   41     Po   84  --   2.64210689E+02  8.92541341E+01  2.97864622E+00  1.87460404E+01
  42   42   42     Po   84  --   2.76781903E+02  7.84532949E+01  9.49835637E+00  1.87291065E+01
  43   43   43     Po   84  --   3.21779429E+02  9.44559425E+01 -1.52744272E-01  1.91210009E+01
  44   44   44     Po   84  --   3.32247937E+02  8.88745560E+01  3.06084231E+00  1.91499738E+01
  45   45   45     Po   84  --   3.53371321E+02  8.07802284E+01  2.58146245E+00  1.92021105E+01
  46   46   46     Po   84  --   3.23817664E+02  8.14266026E+01 -2.20619071E+00  1.91749530E+01
  47   47   47     Po   84  --   2.81449306E+02  7.82245550E+01 -8.22907343E-01  1.85110872E+01
  48   48   48     Po   84  --   2.67843487E+02  8.58367831E+01  5.11322178E+00  1.83456286E+01
  49   49   49     Po   84  --   2.70201890E+02  1.00189604E+02 -5.61809047E+00  1.84730363E+01
  50   50   50     Po   84  --   2.67373468E+02  7.77260739E+01 -3.12394324E-02  1.84158673E+01
  51   51   51     Po   84  --   2.78803944E+02  7.98425325E+01 -1.19818238E+00  1.88458613E+01
  52   52   52     Po   84  --   2.83455971E+02  9.02521319E+01 -8.36615246E+00  1.88521209E+01
  53   53   53     Po   84  --   2.56813486E+02  7.84111391E+01 -2.83813627E+00  1.88194031E+01
  54   54   54     Po   84  --   2.65211268E+02  7.79807740E+01 -2.44412184E+00  1.87764586E+01
  55   55   55     Po   84  --   3.18405899E+02  9.49294780E+01 -5.02333178E+00  1.91335836E+01
  56   56   56     Po   84  --   3.07849692E+02  9.54445763E+01 -1.21341041E+00  1.91261323E+01
  57   57   57     Po   84  --   3.42560616E+02  7.94058850E+01  8.30006721E-01  1.91989819E+01
  58   58   58     Po   84  --   3.46768524E+02  8.30350569E+01 -1.72689909E+00  1.92006039E+01
  59   59   59     Po   84  --   2.74662987E+02  7.97694649E+01 -1.44984473E+00  1.84190503E+01
  60   60   60     Po   84  --   2.79667904E+02  7.81002552E+01  4.28834303E+00  1.84806253E+01
------------------------------------------------------------------------------------------------
  Sum                            1.33613510E+04  3.71615606E+03 -1.09464438E-10  9.24000014E+02
```

The error bar is the root of the sum of the squares of the two changes in each element's mean. It covers the settings and the choice between these two functionals, and not the choice of how to divide space.

| Element | First run (e) | Lighter settings (e) | HSE06 (e) | ± |
| --- | --- | --- | --- | --- |
| Sr | +1.439 | +1.445 | +1.440 | 0.007 |
| V | +1.006 | +1.022 | +0.978 | 0.047 |
| Po | -0.815 | -0.822 | -0.806 | 0.018 |

Hirshfeld's rule divides space otherwise. It shares the density at each point among the atoms in proportion to their free, neutral densities, and usually gives smaller charges. Here it was applied to the smooth valence density of the first run.

```
* Integrated atomic properties
# Integrable properties 1 to 4
# Id   cp   ncp   Name  Z   mult     Volume            Pop             Lap          electrons
  1    1    1      V    23  --   1.43764980E+02  2.26312519E+01  8.40893516E-01  1.29848321E+01
  2    2    2      V    23  --   1.36182993E+02  2.21789000E+01  6.87206517E-01  1.29836415E+01
  3    3    3      V    23  --   1.55734630E+02  2.23296512E+01  8.72013469E-01  1.29551902E+01
  4    4    4      V    23  --   1.64209427E+02  2.19495758E+01  9.00118605E-01  1.29324685E+01
  5    5    5      V    23  --   1.47267410E+02  2.27044957E+01  8.77470015E-01  1.29865573E+01
  6    6    6      V    23  --   1.35769556E+02  2.61315341E+01  7.98165567E-01  1.29943836E+01
  7    7    7      V    23  --   1.53803322E+02  2.29009916E+01  7.41471247E-01  1.29373115E+01
  8    8    8      V    23  --   1.66896686E+02  2.23117412E+01  8.37657630E-01  1.29285091E+01
  9    9    9      V    23  --   1.41931521E+02  2.50991964E+01  7.85185706E-01  1.29976646E+01
  10   10   10     V    23  --   1.44311630E+02  2.48846163E+01  8.42312482E-01  1.29896215E+01
  11   11   11     V    23  --   1.75387076E+02  2.68733966E+01  8.16421480E-01  1.29101136E+01
  12   12   12     V    23  --   1.53052196E+02  2.20152227E+01  7.56518647E-01  1.29279447E+01
  13   13   13     Sr   38  --   2.49581866E+02  3.63726204E+01  1.80157459E+00  9.83987824E+00
  14   14   14     Sr   38  --   2.36425995E+02  3.72947122E+01  1.84428883E+00  9.87437855E+00
  15   15   15     Sr   38  --   2.46273259E+02  5.50505984E+01  1.83264427E+00  9.85754395E+00
  16   16   16     Sr   38  --   2.57948472E+02  3.89449088E+01  1.82364931E+00  9.83988857E+00
  17   17   17     Sr   38  --   2.46967567E+02  3.64210025E+01  1.82140099E+00  9.85967156E+00
  18   18   18     Sr   38  --   2.56557008E+02  3.62612893E+01  1.78621096E+00  9.83079801E+00
  19   19   19     Sr   38  --   2.67047715E+02  3.63599739E+01  1.78993398E+00  9.81880094E+00
  20   20   20     Sr   38  --   2.51627395E+02  3.81087904E+01  1.81562752E+00  9.84757504E+00
  21   21   21     Sr   38  --   2.48584929E+02  3.63960290E+01  1.78940253E+00  9.84044205E+00
  22   22   22     Sr   38  --   2.49188717E+02  3.63700357E+01  1.79304053E+00  9.85531921E+00
  23   23   23     Sr   38  --   2.58101283E+02  3.68149603E+01  1.79835995E+00  9.83342629E+00
  24   24   24     Sr   38  --   2.64661227E+02  3.63821167E+01  1.78640277E+00  9.81867681E+00
  25   25   25     Po   84  --   2.34240652E+02  7.90070925E+01 -6.56448013E-01  1.79937369E+01
  26   26   26     Po   84  --   2.31037409E+02  7.81387136E+01 -6.89578141E-01  1.80079264E+01
  27   27   27     Po   84  --   2.15689000E+02  8.29552029E+01 -8.46237224E-01  1.79705908E+01
  28   28   28     Po   84  --   2.44914380E+02  7.71407299E+01 -7.75316049E-01  1.80541425E+01
  29   29   29     Po   84  --   2.27943569E+02  1.08723776E+02 -7.17610223E-01  1.80468656E+01
  30   30   30     Po   84  --   2.07548148E+02  9.72127865E+01 -7.85975351E-01  1.80225921E+01
  31   31   31     Po   84  --   2.41897930E+02  7.79407629E+01 -1.10528337E+00  1.81908910E+01
  32   32   32     Po   84  --   2.33304217E+02  7.88194076E+01 -1.14115605E+00  1.81961652E+01
  33   33   33     Po   84  --   2.45212066E+02  8.01858258E+01 -1.16038305E+00  1.81920477E+01
  34   34   34     Po   84  --   2.53553148E+02  9.41217533E+01 -1.14679342E+00  1.81790103E+01
  35   35   35     Po   84  --   2.33498544E+02  8.02546357E+01 -6.98632551E-01  1.80156708E+01
  36   36   36     Po   84  --   2.32326076E+02  7.71965528E+01 -7.28994573E-01  1.80231652E+01
  37   37   37     Po   84  --   2.37391742E+02  9.01625163E+01 -7.31431177E-01  1.80339906E+01
  38   38   38     Po   84  --   2.35222178E+02  8.78443322E+01 -7.19652767E-01  1.80206341E+01
  39   39   39     Po   84  --   2.51601374E+02  8.07526505E+01 -7.28947941E-01  1.80492382E+01
  40   40   40     Po   84  --   2.24318851E+02  7.92729609E+01 -9.02164981E-01  1.79378874E+01
  41   41   41     Po   84  --   2.26883915E+02  1.13746296E+02 -6.43608437E-01  1.80239710E+01
  42   42   42     Po   84  --   2.35239356E+02  7.72728619E+01 -6.64431314E-01  1.79800858E+01
  43   43   43     Po   84  --   2.43273964E+02  7.98676439E+01 -1.14536503E+00  1.81102108E+01
  44   44   44     Po   84  --   2.52814182E+02  9.10388671E+01 -1.11770785E+00  1.82104913E+01
  45   45   45     Po   84  --   2.60501633E+02  8.15691004E+01 -1.18176409E+00  1.81947376E+01
  46   46   46     Po   84  --   2.44655377E+02  8.60535566E+01 -1.16218140E+00  1.82022729E+01
  47   47   47     Po   84  --   2.38444312E+02  8.56193815E+01 -6.75418503E-01  1.80152289E+01
  48   48   48     Po   84  --   2.34566619E+02  8.50000439E+01 -6.47623847E-01  1.79889064E+01
  49   49   49     Po   84  --   2.33081560E+02  8.15463266E+01 -6.78681978E-01  1.80081059E+01
  50   50   50     Po   84  --   2.33370520E+02  7.79649772E+01 -6.63578280E-01  1.79972204E+01
  51   51   51     Po   84  --   2.26287220E+02  8.98990902E+01 -8.94150800E-01  1.79812576E+01
  52   52   52     Po   84  --   2.29310190E+02  9.42782781E+01 -9.11673302E-01  1.80154360E+01
  53   53   53     Po   84  --   2.17184941E+02  7.69899009E+01 -7.64543453E-01  1.79725241E+01
  54   54   54     Po   84  --   2.26041768E+02  7.75933632E+01 -7.14659713E-01  1.80535951E+01
  55   55   55     Po   84  --   2.41139659E+02  8.52712359E+01 -1.15709206E+00  1.81440428E+01
  56   56   56     Po   84  --   2.32123189E+02  7.91250233E+01 -1.19116679E+00  1.80908405E+01
  57   57   57     Po   84  --   2.53815105E+02  7.82569024E+01 -1.16832495E+00  1.82042460E+01
  58   58   58     Po   84  --   2.55678910E+02  7.97101718E+01 -1.19608857E+00  1.82031542E+01
  59   59   59     Po   84  --   2.36345968E+02  7.95407690E+01 -6.56442513E-01  1.80038849E+01
  60   60   60     Po   84  --   2.39616472E+02  8.71578195E+01 -6.68863326E-01  1.80205961E+01
------------------------------------------------------------------------------------------------
  Sum                            1.33613510E+04  3.78001892E+03  9.49646739E-09  9.24000000E+02
```

critic2 took 21.3 s, reading the grids included, with 16 threads (AMD EPYC).

| Element | Valence | Mean N | Hirshfeld charge (e) | Bader charge (e) |
| --- | --- | --- | --- | --- |
| Sr | 10 | 9.843 | +0.157 | +1.439 |
| V | 13 | 12.961 | +0.039 | +1.006 |
| Po | 18 | 18.065 | -0.065 | -0.815 |

The nominal charges are oxidation states that were assumed with the composition, and not calculated, so they need not be this structure's. Against them the mean Bader charges are Sr +1.44 for +2 (72%), V +1.01 for +4 (25%) and Po -0.82 for -2 (41%).

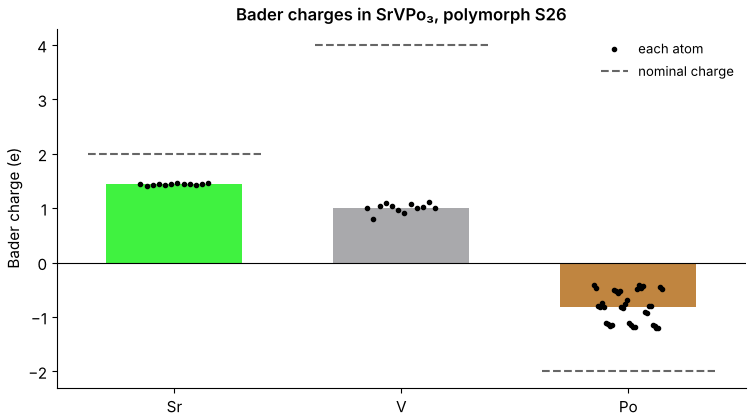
The Bader charge of each atom (dots) and each element's mean (bars), with the assumed nominal charges (dashed).

Neighbours are pairs with no third atom in the sphere that they span, and within 1.2 times either atom's nearest distance, with each distance scaled by the two covalent radii. A contact with under a fifth of the density of the densest one between the same elements is left out, as is one whose line dips twice. Along each pair's straight line the density of all electrons was interpolated, and its least value found. That lies close to the bond critical point of an unbent bond. It is low where closed shells touch, and higher where electrons are shared. Its place divides the distance into two radii.

| Pair | Distance (Å) | In the cell | Least density (e/Å³) | First radius (Å) | Second radius (Å) |
| --- | --- | --- | --- | --- | --- |
| V2–Po18 | 2.684 | 1 | 0.380 | 1.15 | 1.53 |
| V7–Po18 | 2.687 | 1 | 0.363 | 1.16 | 1.53 |
| V4–Po5 | 2.697 | 1 | 0.376 | 1.16 | 1.54 |
| V12–Po10 | 2.703 | 1 | 0.385 | 1.16 | 1.54 |
| V12–Po29 | 2.705 | 1 | 0.353 | 1.16 | 1.54 |
| V11–Po33 | 2.721 | 1 | 0.365 | 1.17 | 1.55 |
| V8–Po17 | 2.733 | 1 | 0.353 | 1.18 | 1.56 |
| V11–Po15 | 2.743 | 1 | 0.340 | 1.15 | 1.59 |
| V11–Po30 | 2.749 | 1 | 0.337 | 1.15 | 1.59 |
| V2–Po16 | 2.760 | 1 | 0.327 | 1.19 | 1.57 |
| V8–Po34 | 2.767 | 1 | 0.337 | 1.19 | 1.58 |
| V12–Po3 | 2.767 | 1 | 0.325 | 1.19 | 1.58 |
| V4–Po22 | 2.769 | 1 | 0.340 | 1.19 | 1.58 |
| V6–Po3 | 2.773 | 1 | 0.311 | 1.19 | 1.58 |
| V2–Po19 | 2.774 | 1 | 0.328 | 1.22 | 1.55 |
| V8–Po27 | 2.775 | 1 | 0.300 | 1.17 | 1.61 |
| V9–Po17 | 2.779 | 1 | 0.298 | 1.17 | 1.61 |
| V3–Po9 | 2.782 | 1 | 0.337 | 1.20 | 1.59 |
| V7–Po21 | 2.782 | 1 | 0.339 | 1.20 | 1.59 |
| V4–Po28 | 2.787 | 1 | 0.289 | 1.17 | 1.62 |
| V5–Po30 | 2.788 | 1 | 0.302 | 1.17 | 1.62 |
| V10–Po17 | 2.788 | 1 | 0.300 | 1.17 | 1.62 |
| V3–Po6 | 2.793 | 1 | 0.304 | 1.17 | 1.62 |
| V8–Po4 | 2.804 | 1 | 0.297 | 1.18 | 1.63 |
| V11–Po28 | 2.805 | 1 | 0.307 | 1.18 | 1.63 |
| V2–Po29 | 2.814 | 1 | 0.314 | 1.24 | 1.58 |
| V3–Po27 | 2.819 | 1 | 0.291 | 1.18 | 1.64 |
| V3–Po4 | 2.827 | 1 | 0.290 | 1.19 | 1.64 |
| V6–Po29 | 2.829 | 1 | 0.282 | 1.19 | 1.64 |
| V9–Po6 | 2.829 | 1 | 0.265 | 1.19 | 1.64 |
| V4–Po15 | 2.831 | 1 | 0.299 | 1.19 | 1.64 |
| V1–Po6 | 2.835 | 1 | 0.261 | 1.19 | 1.64 |
| V7–Po3 | 2.837 | 1 | 0.301 | 1.19 | 1.65 |
| V6–Po18 | 2.864 | 1 | 0.275 | 1.20 | 1.66 |
| V12–Po16 | 2.865 | 1 | 0.278 | 1.20 | 1.66 |
| V5–Po15 | 2.888 | 1 | 0.245 | 1.18 | 1.70 |
| V7–Po16 | 2.889 | 1 | 0.255 | 1.21 | 1.68 |
| V6–Po8 | 2.898 | 1 | 0.278 | 1.22 | 1.68 |
| V5–Po5 | 2.907 | 1 | 0.238 | 1.22 | 1.69 |
| V9–Po7 | 2.912 | 1 | 0.232 | 1.19 | 1.72 |
| V10–Po32 | 2.928 | 1 | 0.221 | 1.20 | 1.73 |
| V1–Po29 | 2.929 | 1 | 0.226 | 1.20 | 1.73 |
| V9–Po32 | 2.932 | 1 | 0.211 | 1.20 | 1.73 |
| V10–Po30 | 2.932 | 1 | 0.241 | 1.23 | 1.70 |
| V10–Po31 | 2.955 | 1 | 0.213 | 1.21 | 1.74 |
| V1–Po32 | 2.964 | 1 | 0.214 | 1.22 | 1.75 |
| V9–Po4 | 2.984 | 1 | 0.202 | 1.22 | 1.76 |
| V1–Po27 | 3.014 | 1 | 0.187 | 1.24 | 1.78 |
| V5–Po31 | 3.031 | 1 | 0.185 | 1.24 | 1.79 |
| V5–Po28 | 3.045 | 1 | 0.177 | 1.25 | 1.80 |
| V10–Po28 | 3.052 | 1 | 0.158 | 1.22 | 1.83 |
| V5–Po20 | 3.055 | 1 | 0.182 | 1.25 | 1.80 |
| V1–Po16 | 3.074 | 1 | 0.167 | 1.23 | 1.84 |
| V6–Po5 | 3.077 | 1 | 0.197 | 1.29 | 1.78 |
| V1–Po19 | 3.083 | 1 | 0.173 | 1.23 | 1.85 |
| V3–Po16 | 3.089 | 1 | 0.152 | 1.27 | 1.82 |
| V10–Po27 | 3.128 | 1 | 0.154 | 1.28 | 1.85 |
| V4–Po3 | 3.157 | 1 | 0.148 | 1.33 | 1.83 |
| V6–Po6 | 3.275 | 1 | 0.111 | 1.34 | 1.93 |
| Po11–Po24 | 3.177 | 1 | 0.249 | 1.59 | 1.59 |
| Po1–Po14 | 3.210 | 1 | 0.238 | 1.60 | 1.60 |
| Po25–Po26 | 3.219 | 1 | 0.235 | 1.61 | 1.61 |
| Po23–Po25 | 3.231 | 1 | 0.228 | 1.62 | 1.62 |
| Po2–Po36 | 3.239 | 1 | 0.225 | 1.62 | 1.62 |
| Po13–Po23 | 3.260 | 1 | 0.217 | 1.63 | 1.63 |
| Po12–Po35 | 3.263 | 1 | 0.218 | 1.63 | 1.63 |
| Po12–Po2 | 3.266 | 1 | 0.216 | 1.63 | 1.63 |
| Po35–Po36 | 3.280 | 1 | 0.214 | 1.64 | 1.64 |
| Po1–Po2 | 3.304 | 1 | 0.206 | 1.65 | 1.65 |
| Po23–Po24 | 3.311 | 1 | 0.203 | 1.66 | 1.66 |
| Po13–Po26 | 3.320 | 1 | 0.201 | 1.66 | 1.66 |
| Po14–Po24 | 3.337 | 1 | 0.198 | 1.67 | 1.67 |
| Po1–Po11 | 3.340 | 1 | 0.197 | 1.67 | 1.67 |
| Po1–Po35 | 3.349 | 1 | 0.194 | 1.67 | 1.67 |
| Po26–Po36 | 3.360 | 1 | 0.188 | 1.68 | 1.68 |
| Po24–Po26 | 3.363 | 1 | 0.190 | 1.68 | 1.68 |
| Po2–Po25 | 3.384 | 1 | 0.180 | 1.69 | 1.69 |
| Po25–Po35 | 3.385 | 1 | 0.182 | 1.69 | 1.69 |
| Po12–Po14 | 3.418 | 1 | 0.173 | 1.71 | 1.71 |
| Po11–Po13 | 3.421 | 1 | 0.173 | 1.71 | 1.71 |
| Po23–Po36 | 3.450 | 1 | 0.164 | 1.73 | 1.73 |
| Po11–Po12 | 3.479 | 1 | 0.157 | 1.74 | 1.74 |
| Po13–Po14 | 3.530 | 1 | 0.147 | 1.76 | 1.76 |
| V2–V6 | 2.552 | 1 | 0.343 | 1.28 | 1.28 |
| V12–V7 | 2.584 | 1 | 0.267 | 1.29 | 1.29 |
| V2–V7 | 2.627 | 1 | 0.324 | 1.31 | 1.31 |
| V1–V2 | 2.967 | 1 | 0.163 | 1.57 | 1.39 |
| V6–V7 | 3.045 | 1 | 0.190 | 1.52 | 1.52 |
| V12–V2 | 3.046 | 1 | 0.191 | 1.58 | 1.46 |
| V11–V5 | 3.145 | 1 | 0.145 | 1.51 | 1.64 |
| V1–V3 | 3.163 | 1 | 0.143 | 1.58 | 1.58 |
| V10–V9 | 3.210 | 1 | 0.140 | 1.60 | 1.60 |
| V8–V9 | 3.211 | 1 | 0.131 | 1.61 | 1.61 |
| V10–V8 | 3.234 | 1 | 0.132 | 1.62 | 1.62 |
| V4–V5 | 3.270 | 1 | 0.130 | 1.60 | 1.67 |
| V3–V9 | 3.402 | 1 | 0.108 | 1.70 | 1.70 |
| V1–V9 | 3.425 | 1 | 0.110 | 1.71 | 1.71 |
| V10–V5 | 3.467 | 1 | 0.104 | 1.73 | 1.73 |
| Sr5–Po20 | 3.287 | 1 | 0.151 | 1.48 | 1.81 |
| Sr9–Po7 | 3.304 | 1 | 0.146 | 1.49 | 1.82 |
| Sr1–Po8 | 3.324 | 1 | 0.143 | 1.46 | 1.86 |
| Sr2–Po7 | 3.351 | 1 | 0.134 | 1.51 | 1.84 |
| Sr6–Po8 | 3.355 | 1 | 0.134 | 1.48 | 1.88 |
| Sr10–Po31 | 3.359 | 1 | 0.134 | 1.48 | 1.88 |
| Sr8–Po9 | 3.371 | 1 | 0.131 | 1.48 | 1.89 |
| Sr3–Po3 | 3.379 | 1 | 0.111 | 1.52 | 1.86 |
| Sr5–Po8 | 3.379 | 1 | 0.127 | 1.49 | 1.89 |
| Sr10–Po20 | 3.384 | 1 | 0.129 | 1.49 | 1.90 |
| Sr7–Po22 | 3.385 | 1 | 0.127 | 1.49 | 1.90 |
| Sr12–Po22 | 3.396 | 1 | 0.122 | 1.49 | 1.90 |
| Sr4–Po9 | 3.402 | 1 | 0.122 | 1.50 | 1.91 |
| Sr12–Po34 | 3.402 | 1 | 0.124 | 1.50 | 1.91 |
| Sr4–Po34 | 3.406 | 1 | 0.122 | 1.50 | 1.91 |
| Sr6–Po18 | 3.407 | 1 | 0.107 | 1.53 | 1.87 |
| Sr4–Po33 | 3.410 | 1 | 0.119 | 1.50 | 1.91 |
| Sr11–Po9 | 3.421 | 1 | 0.118 | 1.51 | 1.92 |
| Sr10–Po30 | 3.426 | 1 | 0.104 | 1.54 | 1.88 |
| Sr2–Po6 | 3.429 | 1 | 0.106 | 1.54 | 1.89 |
| Sr8–Po21 | 3.430 | 1 | 0.117 | 1.51 | 1.92 |
| Sr11–Po33 | 3.430 | 1 | 0.113 | 1.51 | 1.92 |
| Sr11–Po34 | 3.437 | 1 | 0.114 | 1.51 | 1.92 |
| Sr2–Po8 | 3.438 | 1 | 0.113 | 1.51 | 1.93 |
| Sr3–Po22 | 3.442 | 1 | 0.116 | 1.51 | 1.93 |
| Sr4–Po10 | 3.445 | 1 | 0.110 | 1.52 | 1.93 |
| Sr8–Po22 | 3.445 | 1 | 0.109 | 1.52 | 1.93 |
| Sr11–Po10 | 3.447 | 1 | 0.109 | 1.52 | 1.93 |
| Sr7–Po33 | 3.450 | 1 | 0.112 | 1.52 | 1.93 |
| Sr7–Po21 | 3.451 | 1 | 0.113 | 1.52 | 1.93 |
| Sr7–Po34 | 3.464 | 1 | 0.106 | 1.52 | 1.94 |
| Sr5–Po5 | 3.468 | 1 | 0.098 | 1.53 | 1.94 |
| Sr1–Po29 | 3.476 | 1 | 0.092 | 1.56 | 1.91 |
| Sr1–Po19 | 3.491 | 1 | 0.108 | 1.54 | 1.95 |
| Sr5–Po31 | 3.492 | 1 | 0.097 | 1.54 | 1.96 |
| Sr8–Po10 | 3.493 | 1 | 0.104 | 1.54 | 1.96 |
| Sr6–Po20 | 3.498 | 1 | 0.103 | 1.54 | 1.96 |
| Sr3–Po10 | 3.502 | 1 | 0.102 | 1.54 | 1.96 |
| Sr10–Po7 | 3.502 | 1 | 0.102 | 1.54 | 1.96 |
| Sr6–Po19 | 3.505 | 1 | 0.095 | 1.54 | 1.96 |
| Sr12–Po21 | 3.511 | 1 | 0.097 | 1.54 | 1.97 |
| Sr3–Po9 | 3.513 | 1 | 0.096 | 1.55 | 1.97 |
| Sr2–Po19 | 3.514 | 1 | 0.093 | 1.55 | 1.97 |
| Sr9–Po31 | 3.526 | 1 | 0.094 | 1.55 | 1.97 |
| Sr2–Po32 | 3.527 | 1 | 0.093 | 1.55 | 1.98 |
| Sr3–Po21 | 3.529 | 1 | 0.099 | 1.55 | 1.98 |
| Sr12–Po33 | 3.533 | 1 | 0.098 | 1.55 | 1.98 |
| Sr5–Po13 | 3.544 | 1 | 0.090 | 1.56 | 1.98 |
| Sr9–Po17 | 3.545 | 1 | 0.084 | 1.56 | 1.99 |
| Sr2–Po1 | 3.556 | 1 | 0.087 | 1.56 | 1.99 |
| Sr2–Po12 | 3.556 | 1 | 0.087 | 1.56 | 1.99 |
| Sr2–Po11 | 3.557 | 1 | 0.090 | 1.57 | 1.99 |
| Sr3–Po14 | 3.559 | 1 | 0.088 | 1.57 | 1.99 |
| Sr2–Po2 | 3.562 | 1 | 0.087 | 1.57 | 1.99 |
| Sr9–Po23 | 3.567 | 1 | 0.089 | 1.57 | 2.00 |
| Sr10–Po25 | 3.578 | 1 | 0.085 | 1.57 | 2.00 |
| Sr1–Po14 | 3.579 | 1 | 0.085 | 1.57 | 2.00 |
| Sr5–Po11 | 3.580 | 1 | 0.086 | 1.58 | 2.00 |
| Sr8–Po14 | 3.581 | 1 | 0.086 | 1.58 | 2.01 |
| Sr1–Po7 | 3.583 | 1 | 0.088 | 1.58 | 2.01 |
| Sr9–Po32 | 3.584 | 1 | 0.082 | 1.58 | 2.01 |
| Sr6–Po23 | 3.597 | 1 | 0.085 | 1.58 | 2.01 |
| Sr4–Po12 | 3.598 | 1 | 0.085 | 1.58 | 2.01 |
| Sr3–Po12 | 3.599 | 1 | 0.084 | 1.58 | 2.02 |
| Sr3–Po13 | 3.600 | 1 | 0.084 | 1.58 | 2.02 |
| Sr1–Po35 | 3.603 | 1 | 0.084 | 1.59 | 2.02 |
| Sr8–Po24 | 3.604 | 1 | 0.082 | 1.59 | 2.02 |
| Sr10–Po35 | 3.609 | 1 | 0.083 | 1.59 | 2.02 |
| Sr1–Po12 | 3.612 | 1 | 0.080 | 1.59 | 2.02 |
| Sr10–Po26 | 3.612 | 1 | 0.080 | 1.59 | 2.02 |
| Sr9–Po25 | 3.618 | 1 | 0.080 | 1.59 | 2.03 |
| Sr11–Po2 | 3.618 | 1 | 0.081 | 1.59 | 2.03 |
| Sr11–Po36 | 3.622 | 1 | 0.081 | 1.59 | 2.03 |
| Sr5–Po26 | 3.632 | 1 | 0.078 | 1.60 | 2.03 |
| Sr11–Po1 | 3.636 | 1 | 0.078 | 1.60 | 2.04 |
| Sr4–Po2 | 3.643 | 1 | 0.076 | 1.60 | 2.04 |
| Sr9–Po2 | 3.645 | 1 | 0.075 | 1.60 | 2.04 |
| Sr12–Po13 | 3.656 | 1 | 0.077 | 1.61 | 2.05 |
| Sr9–Po36 | 3.657 | 1 | 0.075 | 1.61 | 2.05 |
| Sr12–Po26 | 3.665 | 1 | 0.073 | 1.61 | 2.05 |
| Sr1–Po1 | 3.673 | 1 | 0.072 | 1.62 | 2.06 |
| Sr6–Po24 | 3.676 | 1 | 0.072 | 1.62 | 2.06 |
| Sr6–Po14 | 3.680 | 1 | 0.072 | 1.62 | 2.06 |
| Sr7–Po25 | 3.683 | 1 | 0.072 | 1.62 | 2.06 |
| Sr9–Po20 | 3.685 | 1 | 0.076 | 1.58 | 2.10 |
| Sr6–Po13 | 3.686 | 1 | 0.071 | 1.62 | 2.06 |
| Sr3–Po11 | 3.692 | 1 | 0.069 | 1.62 | 2.07 |
| Sr7–Po26 | 3.694 | 1 | 0.070 | 1.63 | 2.07 |
| Sr8–Po16 | 3.696 | 1 | 0.060 | 1.63 | 2.07 |
| Sr5–Po24 | 3.701 | 1 | 0.068 | 1.63 | 2.07 |
| Sr4–Po4 | 3.709 | 1 | 0.065 | 1.63 | 2.08 |
| Sr8–Po11 | 3.716 | 1 | 0.067 | 1.64 | 2.08 |
| Sr7–Po24 | 3.718 | 1 | 0.067 | 1.64 | 2.08 |
| Sr11–Po35 | 3.741 | 1 | 0.064 | 1.65 | 2.09 |
| Sr8–Po1 | 3.744 | 1 | 0.064 | 1.65 | 2.10 |
| Sr1–Po32 | 3.747 | 1 | 0.061 | 1.65 | 2.10 |
| Sr10–Po36 | 3.757 | 1 | 0.063 | 1.65 | 2.10 |
| Sr4–Po25 | 3.758 | 1 | 0.063 | 1.65 | 2.10 |
| Sr5–Po19 | 3.767 | 1 | 0.059 | 1.66 | 2.11 |
| Sr12–Po36 | 3.793 | 1 | 0.060 | 1.63 | 2.16 |
| Sr12–Po23 | 3.814 | 1 | 0.056 | 1.64 | 2.17 |
| Sr4–Po35 | 3.817 | 1 | 0.055 | 1.68 | 2.14 |
| Sr7–Po23 | 3.833 | 1 | 0.055 | 1.65 | 2.18 |
| Sr12–Po28 | 3.863 | 1 | 0.048 | 1.70 | 2.16 |
| Sr10–Po32 | 3.871 | 1 | 0.049 | 1.70 | 2.17 |
| Sr7–Po15 | 3.890 | 1 | 0.048 | 1.67 | 2.22 |
| Sr6–Po31 | 3.902 | 1 | 0.051 | 1.68 | 2.22 |
| Sr11–Po27 | 4.013 | 1 | 0.037 | 1.73 | 2.29 |
| Sr9–V9 | 3.834 | 1 | 0.055 | 1.73 | 2.11 |
| Sr10–V5 | 3.980 | 1 | 0.053 | 1.79 | 2.19 |
| Sr9–V10 | 3.994 | 1 | 0.048 | 1.76 | 2.24 |
| Sr5–V5 | 3.995 | 1 | 0.051 | 1.80 | 2.20 |
| Sr2–V9 | 4.025 | 1 | 0.052 | 1.77 | 2.25 |
| Sr2–V1 | 4.142 | 1 | 0.046 | 1.82 | 2.32 |
| Sr6–V2 | 4.144 | 1 | 0.052 | 1.74 | 2.40 |
| Sr6–Sr9 | 4.530 | 1 | 0.025 | 2.27 | 2.27 |
| Sr10–Sr5 | 4.553 | 1 | 0.040 | 2.46 | 2.09 |
| Sr10–Sr9 | 4.559 | 1 | 0.035 | 2.14 | 2.42 |
| Sr11–Sr4 | 4.564 | 1 | 0.036 | 2.42 | 2.15 |
| Sr7–Sr8 | 4.567 | 1 | 0.035 | 2.42 | 2.15 |
| Sr1–Sr10 | 4.576 | 1 | 0.025 | 2.29 | 2.29 |
| Sr12–Sr3 | 4.577 | 1 | 0.033 | 2.24 | 2.33 |
| Sr11–Sr8 | 4.585 | 1 | 0.034 | 2.20 | 2.38 |

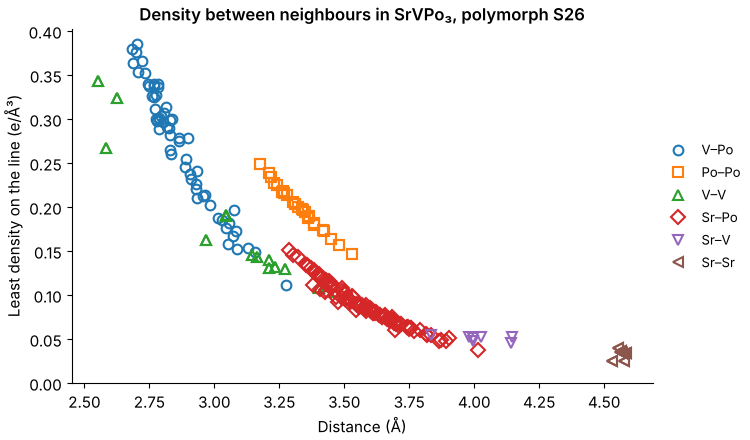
The least electron density on the straight line between each pair of neighbours, against their distance.

This is the density in e/Å³ along the densest contact of each pair of elements, against the share of the way from the first atom to the second.

| Share | V–Po, 2.70 Å | Po–Po, 3.18 Å | V–V, 2.55 Å | Sr–Po, 3.29 Å | Sr–V, 3.83 Å | Sr–Sr, 4.55 Å |
| --- | --- | --- | --- | --- | --- | --- |
| 0.15 | 10.4 | 16.9 | 12.1 | 5.21 | 3.51 | 2.34 |
| 0.20 | 5.18 | 5.67 | 6.64 | 2.58 | 1.68 | 0.864 |
| 0.25 | 2.21 | 2.01 | 3.06 | 1.32 | 0.687 | 0.275 |
| 0.30 | 0.985 | 0.912 | 1.41 | 0.618 | 0.263 | 0.0972 |
| 0.35 | 0.538 | 0.522 | 0.724 | 0.297 | 0.111 | 0.0513 |
| 0.40 | 0.403 | 0.351 | 0.458 | 0.177 | 0.0647 | 0.0413 |
| 0.45 | 0.387 | 0.273 | 0.363 | 0.151 | 0.055 | 0.0398 |
| 0.50 | 0.427 | 0.249 | 0.343 | 0.173 | 0.0589 | 0.04 |
| 0.55 | 0.517 | 0.269 | 0.372 | 0.23 | 0.0698 | 0.0401 |
| 0.60 | 0.685 | 0.344 | 0.475 | 0.327 | 0.0878 | 0.0416 |
| 0.65 | 1.02 | 0.514 | 0.751 | 0.498 | 0.123 | 0.0515 |
| 0.70 | 1.86 | 0.905 | 1.44 | 0.837 | 0.207 | 0.0966 |
| 0.75 | 4.27 | 2.01 | 3.09 | 1.74 | 0.465 | 0.273 |
| 0.80 | 11 | 5.67 | 6.64 | 4.85 | 1.4 | 0.859 |
| 0.85 | 26.5 | 16.9 | 12 | 15.2 | 4.67 | 2.34 |

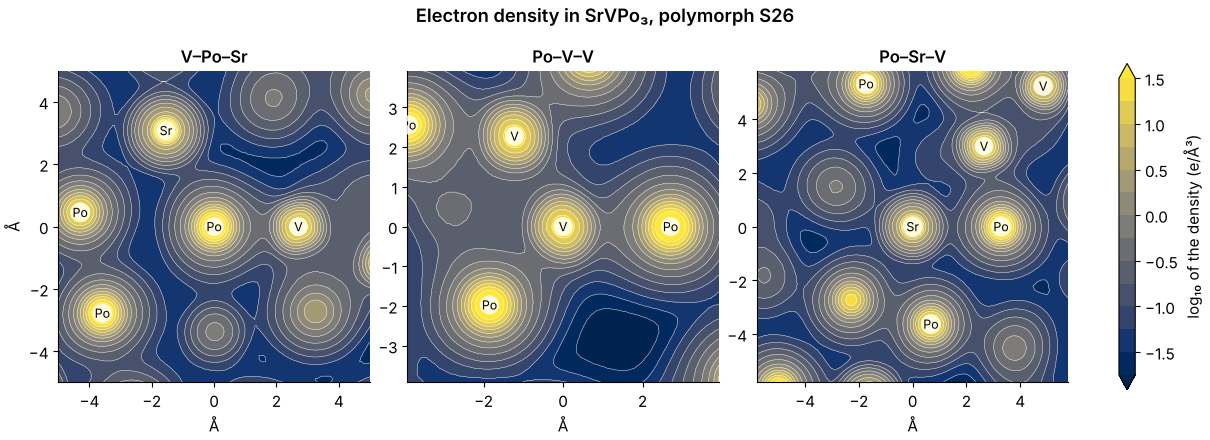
The density of all electrons in planes through V–Po–Sr, Po–V–V and Po–Sr–V, with contours a quarter of a decade apart. Atoms within 0.35 Å of a plane are labelled.

The electron localisation function, ELF, is near 1 where electrons pair, 0.5 in a uniform gas, and near 0 between closed shells. It was found from the smooth valence orbitals, as the mean of the two spins', on a grid of 60×90×90 points, so it is only qualitative near a nucleus, and means nothing inside the cores. These are its values along the same lines.

| Share | V–Po | Po–Po | V–V | Sr–Po | Sr–V | Sr–Sr |
| --- | --- | --- | --- | --- | --- | --- |
| 0.25 | 0.60 | 0.42 | 0.70 | 0.85 | 0.78 | 0.45 |
| 0.30 | 0.34 | 0.50 | 0.49 | 0.68 | 0.42 | 0.08 |
| 0.35 | 0.20 | 0.45 | 0.29 | 0.31 | 0.09 | 0.03 |
| 0.40 | 0.26 | 0.45 | 0.25 | 0.12 | 0.03 | 0.05 |
| 0.45 | 0.45 | 0.44 | 0.28 | 0.15 | 0.05 | 0.07 |
| 0.50 | 0.61 | 0.41 | 0.32 | 0.40 | 0.09 | 0.08 |
| 0.55 | 0.60 | 0.42 | 0.32 | 0.62 | 0.14 | 0.07 |
| 0.60 | 0.56 | 0.42 | 0.29 | 0.63 | 0.16 | 0.04 |
| 0.65 | 0.54 | 0.44 | 0.34 | 0.56 | 0.16 | 0.03 |
| 0.70 | 0.46 | 0.49 | 0.54 | 0.56 | 0.19 | 0.07 |
| 0.75 | 0.28 | 0.42 | 0.73 | 0.48 | 0.30 | 0.44 |

| Pair | Mean ELF where the density is least |
| --- | --- |
| V–Po | 0.24 |
| Po–Po | 0.36 |
| V–V | 0.25 |
| Sr–Po | 0.08 |
| Sr–V | 0.05 |
| Sr–Sr | 0.06 |

Its maxima above 0.6 that lie over 0.45 Å from every nucleus mark bonding pairs, lone pairs, or the closed outer shell of an anion or a cation. One this close to a heavy atom can lie inside its core. In a void with almost no density the function is unreliable. Those over 0.5 Å beyond the nearest atom's covalent radius aren't listed. This is the highest beside each site.

| Nearest site | ELF | Fractional position | Distance (Å) | Next nearest | Its distance (Å) |
| --- | --- | --- | --- | --- | --- |
| Sr7 | 0.89 | 0.233 0.500 0.756 | 0.72 | Po15 | 3.18 |
| Sr11 | 0.89 | 0.567 0.844 0.767 | 0.73 | Po10 | 3.25 |
| Sr8 | 0.89 | 0.400 0.178 0.767 | 0.68 | Po16 | 3.03 |
| Sr12 | 0.89 | 0.750 0.522 0.767 | 0.68 | Po33 | 3.19 |
| Sr4 | 0.89 | 0.100 0.822 0.767 | 0.71 | Po34 | 3.08 |
| Sr5 | 0.89 | 0.117 0.311 0.200 | 0.69 | Po19 | 3.08 |
| Sr6 | 0.89 | 0.583 0.378 0.200 | 0.70 | Po18 | 3.21 |
| Sr10 | 0.89 | 0.850 0.711 0.189 | 0.70 | Po32 | 3.22 |
| Sr1 | 0.89 | 0.800 0.000 0.156 | 0.70 | Po12 | 2.92 |
| Sr9 | 0.89 | 0.383 0.667 0.233 | 0.70 | Po17 | 2.85 |
| Sr2 | 0.89 | 0.167 0.011 0.156 | 0.69 | Po12 | 2.89 |
| Sr3 | 0.89 | 0.950 0.144 0.844 | 0.68 | Po9 | 3.05 |
| V4 | 0.83 | 0.017 0.333 0.589 | 0.54 | Po22 | 2.60 |
| V11 | 0.83 | 0.950 0.667 0.589 | 0.54 | Po33 | 2.56 |
| V7 | 0.82 | 0.567 0.300 0.567 | 0.54 | Po18 | 2.46 |
| V6 | 0.82 | 0.883 0.178 0.422 | 0.53 | Po3 | 2.64 |
| V3 | 0.82 | 0.267 0.011 0.578 | 0.48 | Po9 | 2.70 |
| V10 | 0.82 | 0.683 0.656 0.400 | 0.51 | Po30 | 2.65 |
| V12 | 0.82 | 0.767 0.078 0.567 | 0.54 | Po3 | 2.42 |
| V8 | 0.82 | 0.400 0.744 0.556 | 0.49 | Po4 | 2.53 |
| V1 | 0.82 | 0.500 0.011 0.378 | 0.54 | Po19 | 2.72 |
| V9 | 0.82 | 0.300 0.856 0.367 | 0.52 | Po6 | 2.60 |
| V5 | 0.82 | 0.950 0.489 0.400 | 0.49 | Po5 | 2.59 |
| V2 | 0.81 | 0.567 0.167 0.389 | 0.50 | Po19 | 2.39 |
| Po35 | 0.77 | 0.817 0.844 0.100 | 1.48 | Sr1 | 2.58 |
| Po23 | 0.77 | 0.483 0.511 0.100 | 1.47 | Sr9 | 2.53 |
| Po1 | 0.76 | 0.500 0.989 0.911 | 1.45 | Sr11 | 2.47 |
| Po24 | 0.75 | 0.317 0.344 0.900 | 1.49 | Sr7 | 2.65 |
| Po11 | 0.75 | 0.167 0.178 0.100 | 1.49 | Sr2 | 2.61 |
| Po25 | 0.75 | 0.150 0.667 0.100 | 1.48 | Sr10 | 2.55 |
| Po36 | 0.74 | 0.650 0.667 0.911 | 1.43 | Sr12 | 2.68 |
| Po26 | 0.74 | 0.967 0.511 0.900 | 1.46 | Sr12 | 2.58 |
| Po13 | 0.74 | 0.817 0.322 0.911 | 1.45 | Sr3 | 2.40 |
| Po14 | 0.74 | 0.650 0.167 0.900 | 1.49 | Sr3 | 2.61 |
| Po12 | 0.74 | 0.983 0.000 0.900 | 1.52 | Sr4 | 2.55 |
| Po2 | 0.74 | 0.317 0.844 0.900 | 1.52 | Sr4 | 2.62 |
| Po22 | 0.72 | 0.967 0.289 0.800 | 1.48 | Sr3 | 2.05 |
| Po19 | 0.71 | 0.533 0.111 0.211 | 1.45 | Sr1 | 2.13 |
| Po9 | 0.71 | 0.350 0.056 0.789 | 1.47 | Sr8 | 2.04 |
| Po31 | 0.71 | 0.800 0.578 0.200 | 1.46 | Sr10 | 2.09 |
| Po21 | 0.71 | 0.667 0.400 0.744 | 1.48 | Sr12 | 2.15 |
| Po20 | 0.71 | 0.150 0.589 0.211 | 1.53 | Sr10 | 2.20 |
| Po34 | 0.71 | 0.550 0.600 0.767 | 1.42 | Sr12 | 2.00 |
| Po8 | 0.71 | 0.017 0.211 0.222 | 1.46 | Sr5 | 2.18 |
| Po33 | 0.71 | 0.017 0.722 0.789 | 1.45 | Sr4 | 2.10 |
| Po10 | 0.71 | 0.900 0.956 0.767 | 1.45 | Sr4 | 2.09 |
| Po7 | 0.71 | 0.150 0.744 0.211 | 1.46 | Sr9 | 2.28 |
| Po5 | 0.70 | 0.917 0.267 0.411 | 1.39 | V6 | 1.75 |
| Po32 | 0.70 | 0.450 0.878 0.200 | 1.45 | Sr2 | 2.39 |
| Po15 | 0.69 | 0.117 0.556 0.600 | 1.44 | V11 | 1.61 |
| Po30 | 0.69 | 0.933 0.711 0.511 | 1.44 | V11 | 1.57 |
| Po6 | 0.69 | 0.183 0.044 0.500 | 1.40 | V3 | 1.63 |
| Po4 | 0.69 | 0.083 0.844 0.656 | 1.46 | Sr4 | 2.30 |
| Po28 | 0.69 | 0.817 0.600 0.578 | 1.39 | V11 | 1.51 |
| Po29 | 0.68 | 0.783 0.989 0.511 | 1.38 | V12 | 1.65 |
| Po27 | 0.68 | 0.717 0.856 0.567 | 1.44 | Po29 | 3.24 |
| Po3 | 0.68 | 0.933 0.167 0.689 | 1.38 | Sr3 | 2.05 |
| Po16 | 0.68 | 0.367 0.178 0.656 | 1.42 | Sr8 | 2.36 |
| Po18 | 0.67 | 0.550 0.378 0.322 | 1.42 | Sr6 | 2.07 |
| Po17 | 0.67 | 0.383 0.633 0.522 | 1.51 | V8 | 1.63 |

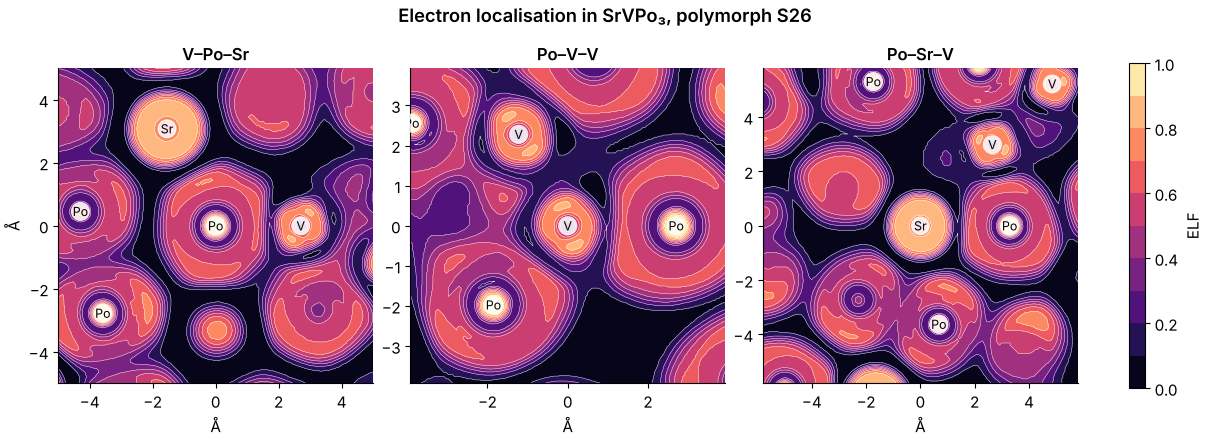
The electron localisation function of the valence electrons in planes through V–Po–Sr, Po–V–V and Po–Sr–V. Atoms within 0.35 Å of a plane are labelled, and values inside their cores mean nothing. Any specks or ragged edges where the density is low are numerical noise.

VASP averages an electron's electrostatic energy in the smooth density over a small sphere round each nucleus. Between atoms of one element, a lower energy tends to bind the core electrons more tightly. It isn't a core level, which also feels exchange and correlation, and the true shape of the atom's own shells inside its sphere. So calculated core levels can split by more or less. These are VASP's values in eV, with the atoms in order of atomic number.

```
 average (electrostatic) potential at core
       1-102.6094       2-103.6696       3-102.8501       4-102.8988       5-102.4003
       6-102.9603       7-103.4778       8-102.8251       9-102.0973      10-102.3903
      11-102.8493      12-103.3495      13 -63.2897      14 -63.0358      15 -63.2028
      16 -63.1908      17 -63.0423      18 -63.3232      19 -63.3223      20 -63.2472
      21 -63.2242      22 -63.0720      23 -63.2968      24 -63.3438      25 -65.4144
      26 -65.2839      27 -65.2453      28 -64.4671      29 -64.5676      30 -64.8212
      31 -64.0831      32 -64.1274      33 -64.3257      34 -64.4091      35 -65.2223
      36 -65.1819      37 -65.1384      38 -65.2375      39 -64.4761      40 -65.4617
      41 -64.6288      42 -65.0001      43 -64.6068      44 -63.9686      45 -64.3047
      46 -64.2628      47 -65.2917      48 -65.4056      49 -65.2653      50 -65.3077
      51 -65.0812      52 -64.8252      53 -65.1596      54 -64.4858      55 -64.3407
      56 -64.6549      57 -64.2453      58 -64.2535      59 -65.3365      60 -65.2257
```

| Site | Energy at the core (eV) | Below the element's mean (eV) | Madelung potential of the Bader charges (V) | Of the nominal charges (V) |
| --- | --- | --- | --- | --- |
| Sr1 | -63.290 | +0.07 | -9.30 | -22.05 |
| Sr2 | -63.036 | -0.18 | -9.69 | -24.04 |
| Sr3 | -63.203 | -0.01 | -9.85 | -25.07 |
| Sr4 | -63.191 | -0.03 | -10.12 | -24.99 |
| Sr5 | -63.042 | -0.17 | -10.15 | -26.87 |
| Sr6 | -63.323 | +0.11 | -9.71 | -24.86 |
| Sr7 | -63.322 | +0.11 | -9.84 | -24.44 |
| Sr8 | -63.247 | +0.03 | -9.56 | -22.86 |
| Sr9 | -63.224 | +0.01 | -9.44 | -24.35 |
| Sr10 | -63.072 | -0.14 | -9.61 | -25.23 |
| Sr11 | -63.297 | +0.08 | -9.61 | -23.98 |
| Sr12 | -63.344 | +0.13 | -9.73 | -23.81 |
| V1 | -102.609 | -0.26 | -5.90 | +5.07 |
| V2 | -103.670 | +0.80 | -2.55 | +13.17 |
| V3 | -102.850 | -0.01 | -7.38 | -0.32 |
| V4 | -102.899 | +0.03 | -8.64 | -7.08 |
| V5 | -102.400 | -0.46 | -8.05 | -7.57 |
| V6 | -102.960 | +0.10 | -5.85 | +4.40 |
| V7 | -103.478 | +0.61 | -4.33 | +8.92 |
| V8 | -102.825 | -0.04 | -7.55 | -2.84 |
| V9 | -102.097 | -0.77 | -6.57 | -1.47 |
| V10 | -102.390 | -0.47 | -7.02 | -2.29 |
| V11 | -102.849 | -0.02 | -8.49 | -7.22 |
| V12 | -103.350 | +0.48 | -5.32 | +7.33 |
| Po1 | -65.414 | +0.61 | +2.23 | -15.11 |
| Po2 | -65.284 | +0.48 | +2.46 | -15.74 |
| Po3 | -65.245 | +0.44 | +7.71 | +45.31 |
| Po4 | -64.467 | -0.34 | +6.22 | +39.74 |
| Po5 | -64.568 | -0.24 | +5.31 | +36.58 |
| Po6 | -64.821 | +0.01 | +6.77 | +42.68 |
| Po7 | -64.083 | -0.73 | +7.82 | +13.93 |
| Po8 | -64.127 | -0.68 | +8.49 | +13.34 |
| Po9 | -64.326 | -0.48 | +9.01 | +15.97 |
| Po10 | -64.409 | -0.40 | +9.15 | +18.44 |
| Po11 | -65.222 | +0.41 | +2.23 | -16.07 |
| Po12 | -65.182 | +0.37 | +2.64 | -15.43 |
| Po13 | -65.138 | +0.33 | +2.73 | -15.89 |
| Po14 | -65.237 | +0.43 | +2.90 | -14.67 |
| Po15 | -64.476 | -0.33 | +6.06 | +38.08 |
| Po16 | -65.462 | +0.65 | +8.66 | +51.68 |
| Po17 | -64.629 | -0.18 | +5.55 | +36.79 |
| Po18 | -65.000 | +0.19 | +5.70 | +40.55 |
| Po19 | -64.607 | -0.20 | +9.09 | +23.47 |
| Po20 | -63.969 | -0.84 | +7.67 | +12.04 |
| Po21 | -64.305 | -0.50 | +9.24 | +18.85 |
| Po22 | -64.263 | -0.55 | +9.12 | +14.28 |
| Po23 | -65.292 | +0.48 | +2.24 | -17.14 |
| Po24 | -65.406 | +0.60 | +1.89 | -16.91 |
| Po25 | -65.265 | +0.46 | +2.20 | -17.41 |
| Po26 | -65.308 | +0.50 | +2.06 | -17.07 |
| Po27 | -65.081 | +0.27 | +8.77 | +50.08 |
| Po28 | -64.825 | +0.02 | +8.25 | +44.54 |
| Po29 | -65.160 | +0.35 | +7.54 | +47.71 |
| Po30 | -64.486 | -0.32 | +5.70 | +36.30 |
| Po31 | -64.341 | -0.47 | +8.74 | +18.77 |
| Po32 | -64.655 | -0.15 | +10.26 | +28.75 |
| Po33 | -64.245 | -0.56 | +9.32 | +14.34 |
| Po34 | -64.254 | -0.56 | +9.44 | +14.86 |
| Po35 | -65.337 | +0.53 | +2.04 | -16.44 |
| Po36 | -65.226 | +0.42 | +2.34 | -16.34 |

The Madelung potentials are Ewald sums over point charges at the other nuclei. A higher one binds electrons more tightly, but it leaves out the atom's own charge and the shapes of its neighbours, so it need not follow small shifts. Their energy, E = ½ Σ qV, is -3.77 eV per atom with the Bader charges and -13.25 with the nominal ones.

## Thermal expansion and heat capacity of polymorph S26

The potential here is PET-MAD (pet-mad-s v1.6.0), an open one that learned r²SCAN and covers these elements. It has no spin–orbit coupling, and no bar covers that. Po is given a mass of 208.98, and the heat and damage of radioactive decay are left out.

A harmonic crystal doesn't expand. A real one does because its frequencies change with strain, so that straining it can lower the phonons' free energy at the cost of some elastic energy. Two routes are taken. The first expands to first order about the static structure, which gives every direction. The second finds the least of the free energy over several volumes, which also gives the bulk modulus against temperature, but it keeps the static shape of the cell at each volume. Neither includes the change of frequency that the phonons' own amplitudes bring.

### Polymorph S26

The structure (P1, 60 atoms) was taken from DFT and relaxed again in PET-MAD, since phonons need a structure at rest in the forces that are used. Its volume went from 32.999 to 32.290 Å³ per atom, a change of −2.1%, and the furthest that an atom moved within the cell was 0.827 Å. The conventional cell is then a = 9.495, b = 14.777 and c = 14.598 Å, with α = 90.1°, β = 90.0° and γ = 108.9°.

The force constants come from moving each of the 60 atoms of the primitive cell by ±0.02 Å along three axes, in a supercell of 240 atoms whose shortest repeat is 20.0 Å. On a mesh of 8×6×6 wave vectors, which avoids Γ, the frequencies reach 9.92 THz and average 2.86 THz. The lowest is 0.07 THz, so none is imaginary.

The mesh's modes are spread as follows, per atom of the crystal. Each mode is divided among the elements by their shares of its kinetic energy.

| Frequency (THz) | All | V | Sr | Po |
| --- | --- | --- | --- | --- |
| 0.00 to 0.33 | 0.0102 | 0.0005 | 0.0010 | 0.0086 |
| 0.33 to 0.66 | 0.0742 | 0.0081 | 0.0048 | 0.0612 |
| 0.66 to 0.99 | 0.1528 | 0.0116 | 0.0110 | 0.1302 |
| 0.99 to 1.32 | 0.2581 | 0.0113 | 0.0281 | 0.2187 |
| 1.32 to 1.65 | 0.3553 | 0.0104 | 0.0422 | 0.3028 |
| 1.65 to 1.98 | 0.3995 | 0.0105 | 0.0385 | 0.3506 |
| 1.98 to 2.31 | 0.2772 | 0.0082 | 0.0412 | 0.2278 |
| 2.31 to 2.64 | 0.2494 | 0.0097 | 0.0682 | 0.1716 |
| 2.64 to 2.97 | 0.2352 | 0.0083 | 0.1128 | 0.1141 |
| 2.97 to 3.31 | 0.2017 | 0.0063 | 0.1093 | 0.0862 |
| 3.31 to 3.64 | 0.1825 | 0.0161 | 0.1133 | 0.0531 |
| 3.64 to 3.97 | 0.0372 | 0.0026 | 0.0253 | 0.0093 |
| 3.97 to 4.30 | 0.0313 | 0.0242 | 0.0006 | 0.0065 |
| 4.30 to 4.63 | 0.0687 | 0.0549 | 0.0019 | 0.0120 |
| 4.63 to 4.96 | 0.0181 | 0.0159 | 0.0004 | 0.0017 |
| 4.96 to 5.29 | 0.0486 | 0.0420 | 0.0004 | 0.0062 |
| 5.29 to 5.62 | 0.0333 | 0.0307 | 0.0001 | 0.0025 |
| 5.62 to 5.95 | 0.0333 | 0.0307 | 0.0001 | 0.0026 |
| 5.95 to 6.28 | 0.0833 | 0.0740 | 0.0003 | 0.0090 |
| 6.28 to 6.61 | 0.0500 | 0.0445 | 0.0001 | 0.0054 |
| 6.61 to 6.94 | 0.0333 | 0.0286 | 0.0001 | 0.0046 |
| 6.94 to 7.27 | 0.0131 | 0.0115 | 0.0000 | 0.0015 |
| 7.27 to 7.60 | 0.0348 | 0.0305 | 0.0001 | 0.0043 |
| 7.60 to 7.93 | 0.0521 | 0.0457 | 0.0001 | 0.0063 |
| 7.93 to 8.26 | 0.0167 | 0.0147 | 0.0000 | 0.0019 |
| 8.92 to 9.25 | 0.0167 | 0.0161 | 0.0000 | 0.0005 |
| 9.25 to 9.59 | 0.0167 | 0.0160 | 0.0000 | 0.0006 |
| 9.59 to 9.92 | 0.0167 | 0.0163 | 0.0001 | 0.0003 |

#### Heat capacity and entropy

With x = hν/kT, a mode adds k·x²eˣ/(eˣ − 1)² to the heat capacity, k[x/(eˣ − 1) − ln(1 − e⁻ˣ)] to the entropy, and hν/2 + kT ln(1 − e⁻ˣ) to the free energy. These are averaged over the mesh, and given per atom. The mean square frequency is 11.88 THz², which corresponds to a Debye temperature of (h/k)·√(5⟨ν²⟩/3) = 214 K.

| T (K) | Free energy (meV) | Energy (meV) | Entropy (k) | Cv (k) | Cv (J/(g K)) |
| --- | --- | --- | --- | --- | --- |
| 0 | 17.71 | 17.71 | 0.0000 | 0.0000 | 0.0000 |
| 30 | 17.14 | 18.87 | 0.6659 | 1.1504 | 0.0625 |
| 40 | 16.40 | 20.03 | 1.0525 | 1.5366 | 0.0834 |
| 50 | 15.33 | 21.48 | 1.4275 | 1.8212 | 0.0989 |
| 75 | 11.33 | 25.94 | 2.2596 | 2.2645 | 0.1230 |
| 100 | 5.70 | 31.10 | 2.9474 | 2.5067 | 0.1361 |
| 125 | −1.29 | 36.67 | 3.5235 | 2.6508 | 0.1440 |
| 150 | −9.42 | 42.48 | 4.0155 | 2.7420 | 0.1489 |
| 200 | −28.53 | 54.55 | 4.8201 | 2.8445 | 0.1545 |
| 250 | −50.72 | 66.93 | 5.4611 | 2.8969 | 0.1573 |
| 300 | −75.43 | 79.48 | 5.9921 | 2.9269 | 0.1590 |
| 350 | −102.25 | 92.13 | 6.4448 | 2.9455 | 0.1600 |
| 400 | −130.88 | 104.85 | 6.8390 | 2.9579 | 0.1606 |
| 450 | −161.12 | 117.62 | 7.1879 | 2.9664 | 0.1611 |
| 500 | −192.77 | 130.41 | 7.5008 | 2.9726 | 0.1614 |
| 600 | −259.82 | 156.07 | 8.0436 | 2.9808 | 0.1619 |
| 700 | −331.16 | 181.78 | 8.5034 | 2.9857 | 0.1621 |
| 800 | −406.20 | 207.52 | 8.9023 | 2.9889 | 0.1623 |
| 900 | −484.46 | 233.29 | 9.2545 | 2.9911 | 0.1624 |
| 1000 | −565.59 | 259.07 | 9.5698 | 2.9927 | 0.1625 |

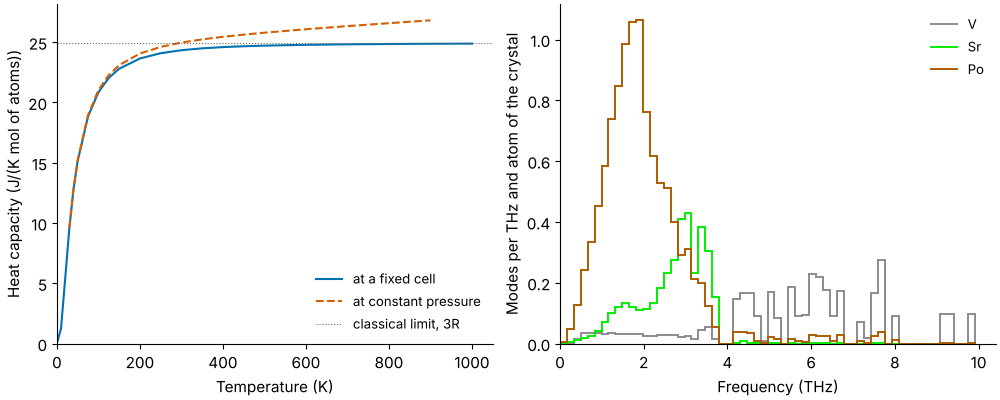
The lattice's heat capacity in S26 (left), and the density of the phonons from which it comes, divided among the elements by their shares of each mode's kinetic energy (right). The curve at constant pressure ends before the strain from warming passes 1.7% in the mean or 3% in one direction.

#### Stiffness

The cell was strained by ±0.6% in each of the six Voigt directions, with shears as engineering strains, and its atoms were relaxed each time. x, y and z are the Cartesian axes in which the conventional cell's unit vectors are a = (1.000, 0.007, −0.001), b = (−0.318, −0.948, 0.003), c = (−0.001, −0.001, −1.000). Stresses are in GPa, and positive in tension.

| Strain | xx | yy | zz | yz | xz | xy | Energy (meV/atom) | Largest shift (Å) |
| --- | --- | --- | --- | --- | --- | --- | --- | --- |
| +xx | 0.253 | 0.172 | 0.117 | −0.001 | 0.005 | 0.002 | 0.155 | 0.030 |
| −xx | −0.264 | −0.181 | −0.121 | 0.001 | −0.006 | 0.000 | 0.160 | 0.029 |
| +yy | 0.171 | 0.274 | 0.128 | 0.002 | 0.002 | −0.006 | 0.166 | 0.020 |
| −yy | −0.181 | −0.284 | −0.132 | −0.001 | −0.001 | 0.006 | 0.171 | 0.019 |
| +zz | 0.115 | 0.128 | 0.302 | −0.003 | −0.009 | 0.003 | 0.185 | 0.033 |
| −zz | −0.121 | −0.133 | −0.318 | 0.003 | 0.009 | −0.003 | 0.191 | 0.031 |
| +yz | −0.002 | 0.000 | −0.004 | 0.068 | 0.001 | 0.000 | 0.041 | 0.014 |
| −yz | 0.000 | −0.002 | 0.001 | −0.067 | −0.001 | 0.000 | 0.041 | 0.014 |
| +xz | 0.004 | 0.001 | −0.011 | 0.001 | 0.066 | −0.001 | 0.040 | 0.013 |
| −xz | −0.007 | −0.002 | 0.007 | −0.001 | −0.066 | 0.001 | 0.040 | 0.013 |
| +xy | −0.001 | −0.009 | 0.002 | −0.001 | −0.001 | 0.116 | 0.070 | 0.018 |
| −xy | −0.005 | 0.004 | −0.004 | 0.000 | 0.001 | −0.115 | 0.069 | 0.018 |

Each column of the stiffness is the difference between two such stresses over 0.012. So C₁₁ = (0.253 − (−0.264))/0.012 = 43.1 GPa. Making the matrix symmetric and giving it the relaxed structure's symmetry changes no entry by more than 0.1 GPa.

| C (GPa) | xx | yy | zz | yz | xz | xy |
| --- | --- | --- | --- | --- | --- | --- |
| xx | 43.1 | 29.4 | 19.7 | −0.1 | 0.9 | 0.2 |
| yy | 29.4 | 46.4 | 21.7 | 0.2 | 0.2 | −1.1 |
| zz | 19.7 | 21.7 | 51.7 | −0.4 | −1.5 | 0.5 |
| yz | −0.1 | 0.2 | −0.4 | 11.2 | 0.2 | −0.1 |
| xz | 0.9 | 0.2 | −1.5 | 0.2 | 11.0 | −0.2 |
| xy | 0.2 | −1.1 | 0.5 | −0.1 | −0.2 | 19.2 |

Its least eigenvalue is 10.8 GPa, so it resists every strain. Its inverse is the compliance S, and one over the sum of S's upper left nine entries is the static bulk modulus under even pressure, 31.3 GPa.

#### Grüneisen parameters

The force constants were calculated again in each of the twelve strained cells. A mode with eigenvector e and angular frequency ω then has γᵢ = −⟨e|∂D/∂εᵢ|e⟩/(2ω²) = −∂ln ω/∂εᵢ, where D is the dynamical matrix, and its volume parameter is the mean of γ along x, y and z. The optical modes at Γ are these. Modes within 0.005 THz share their mean. No separate long-range electric term is added to the phonons, so the splitting of longitudinal from transverse optical modes is missing at Γ and rough near it.

| Mode | THz | Mostly | γ xx | γ yy | γ zz | γ volume |
| --- | --- | --- | --- | --- | --- | --- |
| 4 | 0.52 | Po 75% | −5.17 | 3.79 | −3.57 | −1.65 |
| 5 | 0.67 | Po 88% | 2.52 | 0.04 | 3.21 | 1.92 |
| 6 | 0.69 | Po 89% | 1.63 | 1.03 | 3.07 | 1.91 |
| 7 | 0.77 | Po 82% | 2.23 | 0.64 | 2.54 | 1.81 |
| 8 | 0.78 | Po 83% | 2.00 | 0.72 | 2.87 | 1.86 |
| 9 | 0.80 | Po 82% | 0.51 | 1.16 | 0.62 | 0.77 |
| 10 | 0.85 | Po 80% | 2.54 | 2.50 | 1.91 | 2.32 |
| 11 | 0.89 | Po 80% | 2.78 | 1.80 | 1.75 | 2.11 |
| 12 | 0.91 | Po 83% | 2.32 | 2.64 | 1.81 | 2.26 |
| 13 | 0.96 | Po 83% | 2.86 | 1.38 | 0.73 | 1.66 |
| 14 | 0.99 | Po 82% | 2.07 | 3.89 | 1.86 | 2.61 |
| 15 | 1.04 | Po 82% | 3.10 | 1.56 | 1.55 | 2.07 |
| 16 | 1.07 | Po 86% | 2.03 | 0.24 | 2.10 | 1.45 |
| 17 | 1.12 | Po 85% | 2.60 | 2.59 | 1.97 | 2.39 |
| 18 | 1.15 | Po 85% | 2.56 | 1.69 | 2.14 | 2.13 |
| 19 | 1.17 | Po 83% | 3.32 | 2.77 | 0.80 | 2.30 |
| 20 | 1.20 | Po 84% | 1.35 | 1.65 | 2.78 | 1.93 |
| 21 | 1.21 | Po 83% | 2.96 | 3.03 | 0.33 | 2.10 |
| 22 | 1.23 | Po 89% | 1.23 | 0.00 | 2.30 | 1.18 |
| 23 | 1.25 | Po 78% | 2.57 | 2.10 | 1.53 | 2.07 |
| 24 | 1.26 | Po 86% | 2.15 | 0.78 | 1.22 | 1.38 |
| 25 | 1.27 | Po 81% | 2.46 | 0.97 | 2.27 | 1.90 |
| 26 | 1.29 | Po 87% | 2.34 | 1.32 | 2.27 | 1.98 |
| 27 | 1.31 | Po 88% | 1.64 | 0.27 | 2.52 | 1.48 |
| 28 | 1.32 | Po 87% | 2.25 | 1.36 | 1.91 | 1.84 |
| 29 | 1.32 | Po 88% | 2.25 | 1.57 | 1.70 | 1.84 |
| 30 | 1.35 | Po 84% | 1.77 | 1.43 | 2.00 | 1.73 |
| 31 | 1.36 | Po 85% | 3.19 | 2.33 | 2.08 | 2.53 |
| 32 | 1.37 | Po 87% | 2.79 | 1.99 | 2.25 | 2.35 |
| 33 | 1.38 | Po 84% | 2.29 | 1.33 | 2.10 | 1.91 |
| 34 | 1.40 | Po 85% | 3.00 | 2.54 | 0.92 | 2.15 |
| 35 | 1.41 | Po 88% | 2.58 | 1.46 | 1.86 | 1.97 |
| 36 | 1.42 | Po 90% | 2.34 | 2.00 | 2.25 | 2.20 |
| 37 | 1.43 | Po 84% | 2.27 | 1.78 | 1.32 | 1.79 |
| 38 | 1.45 | Po 87% | 2.13 | 1.96 | 1.33 | 1.81 |
| 39 | 1.46 | Po 88% | 2.08 | 1.61 | 1.83 | 1.84 |
| 40 | 1.47 | Po 91% | 2.44 | 2.33 | 2.65 | 2.47 |
| 41 | 1.49 | Po 88% | 1.85 | 1.47 | 1.32 | 1.55 |
| 42 | 1.50 | Po 85% | 1.72 | 1.99 | 1.94 | 1.88 |
| 43 | 1.51 | Po 84% | 1.21 | 1.49 | 2.10 | 1.60 |
| 44 | 1.53 | Po 90% | 1.81 | 1.13 | 2.08 | 1.68 |
| 45 | 1.54 | Po 88% | 1.81 | 1.56 | 1.48 | 1.62 |
| 46 | 1.55 | Po 88% | 1.45 | 1.20 | 1.90 | 1.52 |
| 47 | 1.57 | Po 89% | 1.42 | 1.78 | 1.04 | 1.41 |
| 48 | 1.59 | Po 88% | 1.48 | 1.46 | 1.56 | 1.50 |
| 49 | 1.60 | Po 92% | 1.97 | 1.90 | 1.75 | 1.87 |
| 50 | 1.61 | Po 88% | 1.64 | 1.56 | 1.26 | 1.48 |
| 51 | 1.63 | Po 87% | 1.68 | 1.46 | 1.42 | 1.52 |
| 52 | 1.65 | Po 88% | 2.21 | 2.02 | 1.52 | 1.92 |
| 53 | 1.66 | Po 88% | 1.91 | 1.27 | 1.61 | 1.60 |
| 54 | 1.67 | Po 86% | 1.25 | 1.27 | 2.07 | 1.53 |
| 55 | 1.68 | Po 88% | 1.36 | 1.29 | 1.25 | 1.30 |
| 56 | 1.69 | Po 88% | 1.16 | 1.23 | 1.52 | 1.30 |
| 57 | 1.70 | Po 84% | 1.00 | 1.23 | 1.91 | 1.38 |
| 58 | 1.72 | Po 88% | 1.24 | 1.26 | 1.67 | 1.39 |
| 59 | 1.72 | Po 89% | 1.24 | 1.26 | 1.67 | 1.39 |
| 60 | 1.75 | Po 88% | 0.97 | 1.29 | 1.57 | 1.28 |
| 61 | 1.75 | Po 86% | 0.97 | 1.29 | 1.57 | 1.28 |
| 62 | 1.78 | Po 85% | 0.84 | 1.12 | 2.04 | 1.33 |
| 63 | 1.78 | Po 91% | 0.92 | 1.12 | 1.89 | 1.31 |
| 64 | 1.81 | Po 89% | 0.97 | 1.23 | 2.11 | 1.44 |
| 65 | 1.82 | Po 88% | 0.92 | 1.05 | 2.19 | 1.39 |
| 66 | 1.83 | Po 88% | 0.65 | 0.85 | 1.86 | 1.12 |
| 67 | 1.84 | Po 90% | 0.65 | 0.85 | 1.86 | 1.12 |
| 68 | 1.85 | Po 88% | 0.78 | 1.19 | 1.46 | 1.14 |
| 69 | 1.86 | Po 89% | 0.90 | 1.22 | 1.89 | 1.34 |
| 70 | 1.87 | Po 90% | 1.17 | 1.39 | 1.68 | 1.41 |
| 71 | 1.89 | Po 90% | 0.65 | 0.90 | 1.69 | 1.08 |
| 72 | 1.89 | Po 90% | 0.81 | 0.86 | 1.69 | 1.12 |
| 73 | 1.91 | Po 89% | 0.68 | 1.24 | 1.55 | 1.16 |
| 74 | 1.92 | Po 83% | 1.25 | 1.21 | 1.65 | 1.37 |
| 75 | 1.95 | Po 86% | 1.67 | 1.82 | 1.64 | 1.71 |
| 76 | 1.96 | Po 86% | 0.72 | 1.43 | 1.72 | 1.29 |
| 77 | 1.97 | Po 80% | 1.28 | 1.70 | 1.81 | 1.60 |
| 78 | 1.98 | Po 83% | 1.75 | 1.54 | 1.80 | 1.70 |
| 79 | 2.01 | Po 88% | 1.96 | 1.59 | 1.61 | 1.72 |
| 80 | 2.04 | Po 81% | 1.37 | 1.51 | 1.87 | 1.58 |
| 81 | 2.05 | Po 86% | 1.09 | 1.20 | 1.50 | 1.26 |
| 82 | 2.06 | Po 84% | 1.58 | 1.34 | 1.83 | 1.59 |
| 83 | 2.07 | Po 86% | 1.00 | 1.01 | 1.02 | 1.01 |
| 84 | 2.10 | Po 83% | 1.24 | 1.55 | 1.78 | 1.52 |
| 85 | 2.11 | Po 78% | 1.61 | 1.27 | 1.95 | 1.61 |
| 86 | 2.15 | Po 80% | 1.52 | 1.37 | 1.93 | 1.61 |
| 87 | 2.17 | Po 86% | 1.58 | 1.21 | 1.52 | 1.44 |
| 88 | 2.19 | Po 74% | 1.13 | 1.76 | 1.84 | 1.58 |
| 89 | 2.20 | Po 82% | 0.99 | 1.05 | 1.82 | 1.28 |
| 90 | 2.23 | Po 86% | 0.52 | 0.36 | 2.56 | 1.15 |
| 91 | 2.25 | Po 80% | 0.97 | 1.29 | 1.24 | 1.17 |
| 92 | 2.26 | Po 76% | 0.82 | 1.19 | 2.19 | 1.40 |
| 93 | 2.30 | Po 78% | 1.12 | 1.02 | 1.56 | 1.23 |
| 94 | 2.31 | Po 76% | 1.17 | 1.39 | 1.69 | 1.42 |
| 95 | 2.36 | Po 73% | 1.00 | 1.24 | 1.26 | 1.17 |
| 96 | 2.38 | Po 65% | 1.40 | 1.22 | 1.85 | 1.49 |
| 97 | 2.39 | Po 61% | 1.90 | 2.23 | 2.37 | 2.17 |
| 98 | 2.40 | Po 74% | 0.81 | 0.94 | 2.24 | 1.33 |
| 99 | 2.44 | Po 59% | 1.55 | 1.65 | 2.54 | 1.91 |
| 100 | 2.46 | Po 67% | 1.37 | 1.30 | 1.59 | 1.42 |
| 101 | 2.50 | Po 68% | 1.09 | 1.42 | 1.67 | 1.39 |
| 102 | 2.53 | Po 73% | 1.48 | 1.49 | 1.69 | 1.55 |
| 103 | 2.53 | Po 53% | 1.48 | 1.49 | 1.69 | 1.55 |
| 104 | 2.58 | Po 72% | 0.97 | 0.99 | 1.52 | 1.16 |
| 105 | 2.59 | Po 58% | 1.64 | 1.43 | 1.93 | 1.67 |
| 106 | 2.62 | Po 50% | 1.86 | 2.28 | 1.85 | 2.00 |
| 107 | 2.63 | Po 74% | 0.62 | 0.73 | 1.55 | 0.96 |
| 108 | 2.67 | Po 50% | 1.94 | 1.74 | 2.31 | 2.00 |
| 109 | 2.68 | Po 58% | 1.33 | 1.54 | 1.71 | 1.53 |
| 110 | 2.70 | Po 54% | 1.78 | 1.73 | 2.02 | 1.84 |
| 111 | 2.72 | Po 55% | 1.10 | 1.14 | 1.84 | 1.36 |
| 112 | 2.77 | Sr 59% | 1.54 | 1.65 | 2.10 | 1.76 |
| 113 | 2.77 | Po 58% | 1.54 | 1.65 | 2.10 | 1.76 |
| 114 | 2.80 | Po 52% | 1.67 | 1.42 | 1.60 | 1.56 |
| 115 | 2.84 | Sr 70% | 2.65 | 2.45 | 1.85 | 2.32 |
| 116 | 2.86 | Sr 59% | 2.09 | 1.93 | 2.33 | 2.12 |
| 117 | 2.91 | Sr 60% | 1.68 | 1.67 | 2.92 | 2.09 |
| 118 | 2.91 | Sr 67% | 1.68 | 1.67 | 2.92 | 2.09 |
| 119 | 2.92 | Sr 52% | 1.82 | 1.47 | 2.19 | 1.83 |
| 120 | 2.94 | Sr 53% | 1.16 | 1.44 | 2.14 | 1.58 |
| 121 | 2.98 | Sr 51% | 2.49 | 2.24 | 2.13 | 2.29 |
| 122 | 3.02 | Sr 55% | 1.25 | 1.17 | 2.33 | 1.58 |
| 123 | 3.07 | Sr 63% | 2.24 | 2.29 | 2.29 | 2.27 |
| 124 | 3.09 | Sr 51% | 1.59 | 1.55 | 1.92 | 1.69 |
| 125 | 3.09 | Sr 56% | 1.93 | 1.90 | 2.25 | 2.03 |
| 126 | 3.11 | Sr 62% | 1.77 | 2.03 | 2.54 | 2.11 |
| 127 | 3.14 | Po 52% | 2.17 | 2.06 | 1.61 | 1.94 |
| 128 | 3.15 | Sr 60% | 2.17 | 2.06 | 1.61 | 1.94 |
| 129 | 3.16 | Po 76% | 2.10 | 2.39 | 1.74 | 2.08 |
| 130 | 3.19 | Po 73% | 2.14 | 1.95 | 1.84 | 1.98 |
| 131 | 3.22 | Sr 58% | 2.28 | 2.43 | 1.84 | 2.18 |
| 132 | 3.25 | Po 56% | 1.86 | 1.89 | 1.49 | 1.75 |
| 133 | 3.32 | Sr 59% | 1.68 | 2.06 | 1.51 | 1.75 |
| 134 | 3.33 | Sr 50% | 1.54 | 1.48 | 1.41 | 1.48 |
| 135 | 3.35 | Po 47% | 0.84 | 1.08 | 1.43 | 1.12 |
| 136 | 3.39 | Sr 58% | 1.19 | 1.37 | 2.31 | 1.62 |
| 137 | 3.41 | Sr 70% | 1.82 | 2.10 | 2.03 | 1.99 |
| 138 | 3.44 | Sr 65% | 2.18 | 1.91 | 1.48 | 1.86 |
| 139 | 3.46 | Sr 65% | 1.00 | 1.53 | 2.34 | 1.62 |
| 140 | 3.49 | Sr 69% | 1.38 | 1.64 | 1.84 | 1.62 |
| 141 | 3.53 | Sr 71% | 2.16 | 2.10 | 1.38 | 1.88 |
| 142 | 3.55 | Sr 66% | 1.50 | 1.46 | 1.64 | 1.53 |
| 143 | 3.60 | Sr 52% | 0.40 | 0.87 | 1.48 | 0.92 |
| 144 | 3.62 | Sr 73% | 1.76 | 1.76 | 1.96 | 1.83 |
| 145 | 3.66 | Sr 67% | 1.98 | 1.59 | 3.43 | 2.33 |
| 146 | 3.72 | Sr 72% | 1.83 | 2.29 | 1.47 | 1.86 |
| 147 | 4.15 | V 80% | 0.91 | 0.61 | −0.36 | 0.39 |
| 148 | 4.29 | V 73% | 0.00 | 0.02 | 0.03 | 0.02 |
| 149 | 4.36 | V 78% | −1.21 | 0.60 | 0.92 | 0.10 |
| 150 | 4.43 | V 78% | −0.17 | −1.47 | 1.68 | 0.01 |
| 151 | 4.50 | V 84% | −0.10 | −0.07 | 0.36 | 0.06 |
| 152 | 4.56 | V 80% | −0.80 | −0.15 | 0.12 | −0.28 |
| 153 | 4.74 | V 88% | −0.08 | −0.01 | 1.27 | 0.40 |
| 154 | 5.00 | V 81% | 1.28 | 1.06 | 1.26 | 1.20 |
| 155 | 5.07 | V 94% | 0.74 | 0.34 | 0.46 | 0.51 |
| 156 | 5.23 | V 84% | −0.37 | 0.23 | 0.97 | 0.28 |
| 157 | 5.56 | V 91% | 0.15 | −0.41 | −0.11 | −0.12 |
| 158 | 5.59 | V 94% | −0.49 | −0.01 | 1.07 | 0.19 |
| 159 | 5.71 | V 90% | 0.25 | −0.54 | 0.23 | −0.02 |
| 160 | 5.86 | V 94% | 0.05 | −0.04 | 0.06 | 0.02 |
| 161 | 6.01 | V 91% | 0.21 | 0.19 | 0.39 | 0.26 |
| 162 | 6.04 | V 86% | −0.15 | 0.27 | 0.52 | 0.21 |
| 163 | 6.12 | V 89% | 0.17 | −0.05 | 1.23 | 0.45 |
| 164 | 6.15 | V 87% | 0.06 | 0.32 | 0.84 | 0.40 |
| 165 | 6.23 | V 91% | 0.24 | 0.85 | 0.24 | 0.44 |
| 166 | 6.36 | V 87% | −0.26 | −0.27 | 0.97 | 0.14 |
| 167 | 6.39 | V 89% | −0.74 | −0.75 | 0.94 | −0.18 |
| 168 | 6.56 | V 92% | 0.45 | −0.32 | 0.79 | 0.31 |
| 169 | 6.67 | V 86% | 0.41 | −0.07 | 1.16 | 0.50 |
| 170 | 6.71 | V 85% | 0.22 | 0.32 | 0.53 | 0.36 |
| 171 | 7.26 | V 88% | −0.29 | −0.25 | 0.89 | 0.12 |
| 172 | 7.48 | V 89% | −0.53 | −1.09 | 1.36 | −0.09 |
| 173 | 7.57 | V 85% | −0.17 | −0.12 | 0.54 | 0.09 |
| 174 | 7.67 | V 88% | −0.02 | −0.45 | 1.07 | 0.20 |
| 175 | 7.68 | V 87% | 0.46 | 0.31 | 1.41 | 0.73 |
| 176 | 7.75 | V 89% | −0.20 | −0.71 | 0.99 | 0.03 |
| 177 | 8.08 | V 88% | −0.64 | 0.05 | 0.73 | 0.04 |
| 178 | 9.25 | V 97% | −0.35 | −0.24 | 0.62 | 0.01 |
| 179 | 9.29 | V 96% | 0.51 | 1.06 | 1.16 | 0.91 |
| 180 | 9.92 | V 98% | −0.06 | −0.53 | 1.13 | 0.18 |

Over the whole mesh, with the branches numbered by frequency at each wave vector:

| Branch | Range (THz) | Mean γ | Its standard deviation | Heat capacity at 300 K (k) | Mostly |
| --- | --- | --- | --- | --- | --- |
| 1 | 0.07 to 0.51 | 6.92 | 6.63 | 0.986 | Po 85% |
| 2 | 0.10 to 0.56 | 1.69 | 1.81 | 0.986 | Po 82% |
| 3 | 0.20 to 0.62 | 1.75 | 1.79 | 0.999 | Po 82% |
| 4 | 0.46 to 0.67 | 1.25 | 1.40 | 0.999 | Po 82% |
| 5 | 0.55 to 0.71 | 1.94 | 0.77 | 0.999 | Po 84% |
| 6 | 0.59 to 0.74 | 1.99 | 0.58 | 0.999 | Po 84% |
| 7 | 0.66 to 0.78 | 2.30 | 0.63 | 0.999 | Po 85% |
| 8 | 0.71 to 0.82 | 1.99 | 0.56 | 0.999 | Po 85% |
| 9 | 0.75 to 0.86 | 1.96 | 0.63 | 0.999 | Po 85% |
| 10 | 0.79 to 0.92 | 1.98 | 0.41 | 0.998 | Po 85% |
| 11 | 0.83 to 0.94 | 2.13 | 0.57 | 0.998 | Po 85% |
| 12 | 0.86 to 0.98 | 2.16 | 0.84 | 0.998 | Po 85% |
| 13 | 0.89 to 1.01 | 2.15 | 0.80 | 0.998 | Po 85% |
| 14 | 0.92 to 1.03 | 2.15 | 0.80 | 0.998 | Po 86% |
| 15 | 0.95 to 1.06 | 2.19 | 0.74 | 0.998 | Po 86% |
| 16 | 0.98 to 1.08 | 2.15 | 0.55 | 0.998 | Po 85% |
| 17 | 0.99 to 1.11 | 2.07 | 0.42 | 0.998 | Po 85% |
| 18 | 1.03 to 1.14 | 2.11 | 0.38 | 0.998 | Po 85% |
| 19 | 1.05 to 1.17 | 1.97 | 0.41 | 0.997 | Po 85% |
| 20 | 1.07 to 1.19 | 1.89 | 0.41 | 0.997 | Po 85% |
| 21 | 1.11 to 1.21 | 1.76 | 0.34 | 0.997 | Po 85% |
| 22 | 1.13 to 1.22 | 1.78 | 0.32 | 0.997 | Po 85% |
| 23 | 1.16 to 1.24 | 1.89 | 0.39 | 0.997 | Po 85% |
| 24 | 1.18 to 1.26 | 1.84 | 0.32 | 0.997 | Po 85% |
| 25 | 1.19 to 1.27 | 1.80 | 0.34 | 0.997 | Po 85% |
| 26 | 1.20 to 1.29 | 1.80 | 0.35 | 0.997 | Po 85% |
| 27 | 1.23 to 1.30 | 1.83 | 0.36 | 0.997 | Po 84% |
| 28 | 1.25 to 1.32 | 1.80 | 0.31 | 0.996 | Po 84% |
| 29 | 1.27 to 1.33 | 1.75 | 0.32 | 0.996 | Po 85% |
| 30 | 1.28 to 1.35 | 1.72 | 0.30 | 0.996 | Po 85% |
| 31 | 1.31 to 1.37 | 1.76 | 0.28 | 0.996 | Po 84% |
| 32 | 1.32 to 1.38 | 1.67 | 0.23 | 0.996 | Po 85% |
| 33 | 1.35 to 1.41 | 1.66 | 0.24 | 0.996 | Po 84% |
| 34 | 1.36 to 1.42 | 1.61 | 0.23 | 0.996 | Po 84% |
| 35 | 1.38 to 1.44 | 1.57 | 0.25 | 0.996 | Po 85% |
| 36 | 1.39 to 1.45 | 1.57 | 0.21 | 0.996 | Po 84% |
| 37 | 1.41 to 1.47 | 1.56 | 0.23 | 0.996 | Po 85% |
| 38 | 1.43 to 1.48 | 1.55 | 0.21 | 0.996 | Po 85% |
| 39 | 1.44 to 1.49 | 1.56 | 0.18 | 0.995 | Po 85% |
| 40 | 1.45 to 1.52 | 1.52 | 0.17 | 0.995 | Po 85% |
| 41 | 1.45 to 1.53 | 1.53 | 0.18 | 0.995 | Po 85% |
| 42 | 1.48 to 1.54 | 1.55 | 0.19 | 0.995 | Po 86% |
| 43 | 1.49 to 1.56 | 1.54 | 0.22 | 0.995 | Po 85% |
| 44 | 1.52 to 1.58 | 1.54 | 0.19 | 0.995 | Po 85% |
| 45 | 1.53 to 1.60 | 1.50 | 0.17 | 0.995 | Po 85% |
| 46 | 1.54 to 1.61 | 1.48 | 0.18 | 0.995 | Po 86% |
| 47 | 1.56 to 1.62 | 1.50 | 0.17 | 0.995 | Po 86% |
| 48 | 1.57 to 1.63 | 1.43 | 0.16 | 0.995 | Po 86% |
| 49 | 1.59 to 1.64 | 1.47 | 0.20 | 0.994 | Po 86% |
| 50 | 1.60 to 1.66 | 1.49 | 0.18 | 0.994 | Po 87% |
| 51 | 1.62 to 1.67 | 1.49 | 0.20 | 0.994 | Po 87% |
| 52 | 1.63 to 1.69 | 1.51 | 0.21 | 0.994 | Po 87% |
| 53 | 1.65 to 1.70 | 1.49 | 0.19 | 0.994 | Po 87% |
| 54 | 1.66 to 1.72 | 1.51 | 0.16 | 0.994 | Po 87% |
| 55 | 1.67 to 1.73 | 1.46 | 0.17 | 0.994 | Po 87% |
| 56 | 1.69 to 1.74 | 1.42 | 0.16 | 0.994 | Po 87% |
| 57 | 1.70 to 1.76 | 1.44 | 0.13 | 0.994 | Po 88% |
| 58 | 1.71 to 1.78 | 1.45 | 0.14 | 0.994 | Po 87% |
| 59 | 1.73 to 1.79 | 1.45 | 0.11 | 0.993 | Po 88% |
| 60 | 1.74 to 1.81 | 1.44 | 0.12 | 0.993 | Po 88% |
| 61 | 1.75 to 1.81 | 1.42 | 0.13 | 0.993 | Po 87% |
| 62 | 1.77 to 1.83 | 1.40 | 0.12 | 0.993 | Po 88% |
| 63 | 1.78 to 1.84 | 1.37 | 0.11 | 0.993 | Po 88% |
| 64 | 1.79 to 1.85 | 1.35 | 0.12 | 0.993 | Po 88% |
| 65 | 1.81 to 1.86 | 1.34 | 0.11 | 0.993 | Po 88% |
| 66 | 1.82 to 1.88 | 1.35 | 0.13 | 0.993 | Po 89% |
| 67 | 1.84 to 1.89 | 1.32 | 0.13 | 0.993 | Po 89% |
| 68 | 1.85 to 1.90 | 1.28 | 0.11 | 0.993 | Po 89% |
| 69 | 1.86 to 1.91 | 1.32 | 0.14 | 0.992 | Po 89% |
| 70 | 1.87 to 1.93 | 1.33 | 0.13 | 0.992 | Po 89% |
| 71 | 1.88 to 1.95 | 1.31 | 0.14 | 0.992 | Po 88% |
| 72 | 1.90 to 1.97 | 1.33 | 0.12 | 0.992 | Po 88% |
| 73 | 1.91 to 1.99 | 1.40 | 0.14 | 0.992 | Po 87% |
| 74 | 1.92 to 2.00 | 1.39 | 0.14 | 0.992 | Po 86% |
| 75 | 1.93 to 2.01 | 1.34 | 0.16 | 0.992 | Po 87% |
| 76 | 1.95 to 2.03 | 1.31 | 0.15 | 0.992 | Po 86% |
| 77 | 1.97 to 2.04 | 1.35 | 0.16 | 0.991 | Po 86% |
| 78 | 1.99 to 2.06 | 1.44 | 0.17 | 0.991 | Po 84% |
| 79 | 2.00 to 2.08 | 1.48 | 0.17 | 0.991 | Po 84% |
| 80 | 2.03 to 2.10 | 1.44 | 0.17 | 0.991 | Po 84% |
| 81 | 2.05 to 2.11 | 1.42 | 0.18 | 0.991 | Po 84% |
| 82 | 2.07 to 2.13 | 1.42 | 0.20 | 0.991 | Po 84% |
| 83 | 2.08 to 2.15 | 1.42 | 0.22 | 0.990 | Po 85% |
| 84 | 2.11 to 2.17 | 1.43 | 0.19 | 0.990 | Po 83% |
| 85 | 2.12 to 2.19 | 1.48 | 0.15 | 0.990 | Po 82% |
| 86 | 2.15 to 2.21 | 1.49 | 0.18 | 0.990 | Po 82% |
| 87 | 2.16 to 2.23 | 1.42 | 0.17 | 0.990 | Po 81% |
| 88 | 2.18 to 2.26 | 1.56 | 0.19 | 0.990 | Po 78% |
| 89 | 2.21 to 2.29 | 1.51 | 0.18 | 0.989 | Po 79% |
| 90 | 2.22 to 2.32 | 1.50 | 0.18 | 0.989 | Po 78% |
| 91 | 2.25 to 2.34 | 1.57 | 0.19 | 0.989 | Po 77% |
| 92 | 2.26 to 2.36 | 1.50 | 0.18 | 0.989 | Po 76% |
| 93 | 2.29 to 2.38 | 1.46 | 0.23 | 0.988 | Po 74% |
| 94 | 2.32 to 2.39 | 1.46 | 0.18 | 0.988 | Po 73% |
| 95 | 2.34 to 2.42 | 1.51 | 0.24 | 0.988 | Po 72% |
| 96 | 2.36 to 2.44 | 1.67 | 0.25 | 0.988 | Po 69% |
| 97 | 2.39 to 2.47 | 1.63 | 0.28 | 0.988 | Po 70% |
| 98 | 2.40 to 2.49 | 1.56 | 0.24 | 0.987 | Po 71% |
| 99 | 2.44 to 2.50 | 1.41 | 0.25 | 0.987 | Po 71% |
| 100 | 2.46 to 2.52 | 1.30 | 0.24 | 0.987 | Po 73% |
| 101 | 2.49 to 2.53 | 1.34 | 0.20 | 0.987 | Po 70% |
| 102 | 2.51 to 2.57 | 1.40 | 0.26 | 0.986 | Po 73% |
| 103 | 2.53 to 2.60 | 1.53 | 0.34 | 0.986 | Po 69% |
| 104 | 2.55 to 2.62 | 1.67 | 0.32 | 0.986 | Po 62% |
| 105 | 2.57 to 2.63 | 1.78 | 0.29 | 0.986 | Po 57% |
| 106 | 2.60 to 2.65 | 1.58 | 0.25 | 0.985 | Po 60% |
| 107 | 2.62 to 2.67 | 1.52 | 0.23 | 0.985 | Po 62% |
| 108 | 2.64 to 2.68 | 1.61 | 0.26 | 0.985 | Po 60% |
| 109 | 2.66 to 2.71 | 1.56 | 0.19 | 0.985 | Po 57% |
| 110 | 2.68 to 2.73 | 1.51 | 0.29 | 0.985 | Po 58% |
| 111 | 2.71 to 2.74 | 1.40 | 0.26 | 0.984 | Po 61% |
| 112 | 2.74 to 2.77 | 1.82 | 0.25 | 0.984 | Po 52% |
| 113 | 2.75 to 2.81 | 1.82 | 0.22 | 0.984 | Po 54% |
| 114 | 2.78 to 2.83 | 2.06 | 0.28 | 0.983 | Sr 52% |
| 115 | 2.80 to 2.86 | 2.13 | 0.15 | 0.983 | Sr 56% |
| 116 | 2.82 to 2.88 | 2.07 | 0.14 | 0.983 | Sr 59% |
| 117 | 2.87 to 2.91 | 2.09 | 0.11 | 0.982 | Sr 58% |
| 118 | 2.89 to 2.93 | 2.09 | 0.12 | 0.982 | Sr 57% |
| 119 | 2.91 to 2.95 | 2.05 | 0.13 | 0.982 | Sr 57% |
| 120 | 2.93 to 2.96 | 1.93 | 0.20 | 0.982 | Sr 55% |
| 121 | 2.95 to 2.99 | 2.00 | 0.22 | 0.981 | Sr 54% |
| 122 | 2.97 to 3.03 | 1.88 | 0.24 | 0.981 | Sr 53% |
| 123 | 2.99 to 3.06 | 2.03 | 0.18 | 0.981 | Sr 55% |
| 124 | 3.01 to 3.08 | 1.96 | 0.13 | 0.981 | Sr 55% |
| 125 | 3.03 to 3.09 | 2.03 | 0.13 | 0.980 | Sr 56% |
| 126 | 3.05 to 3.11 | 2.06 | 0.10 | 0.980 | Sr 58% |
| 127 | 3.08 to 3.13 | 2.08 | 0.09 | 0.980 | Sr 57% |
| 128 | 3.10 to 3.16 | 1.99 | 0.12 | 0.979 | Sr 57% |
| 129 | 3.11 to 3.18 | 2.03 | 0.12 | 0.979 | Sr 54% |
| 130 | 3.13 to 3.20 | 1.94 | 0.06 | 0.979 | Po 49% |
| 131 | 3.15 to 3.22 | 2.07 | 0.12 | 0.979 | Sr 53% |
| 132 | 3.22 to 3.26 | 1.75 | 0.12 | 0.978 | Po 49% |
| 133 | 3.28 to 3.32 | 1.60 | 0.30 | 0.977 | Sr 53% |
| 134 | 3.29 to 3.34 | 1.52 | 0.21 | 0.977 | Sr 52% |
| 135 | 3.32 to 3.36 | 1.55 | 0.24 | 0.977 | Sr 54% |
| 136 | 3.35 to 3.39 | 1.65 | 0.20 | 0.976 | Sr 60% |
| 137 | 3.38 to 3.42 | 1.93 | 0.07 | 0.976 | Sr 67% |
| 138 | 3.41 to 3.44 | 1.78 | 0.10 | 0.975 | Sr 67% |
| 139 | 3.44 to 3.48 | 1.78 | 0.07 | 0.975 | Sr 71% |
| 140 | 3.47 to 3.51 | 1.62 | 0.10 | 0.975 | Sr 67% |
| 141 | 3.49 to 3.53 | 1.48 | 0.18 | 0.974 | Sr 61% |
| 142 | 3.51 to 3.55 | 1.65 | 0.09 | 0.974 | Sr 66% |
| 143 | 3.57 to 3.60 | 1.27 | 0.17 | 0.973 | Sr 57% |
| 144 | 3.62 to 3.64 | 1.61 | 0.16 | 0.972 | Sr 66% |
| 145 | 3.64 to 3.67 | 2.30 | 0.16 | 0.972 | Sr 68% |
| 146 | 3.68 to 3.72 | 1.79 | 0.11 | 0.971 | Sr 69% |
| 147 | 4.14 to 4.17 | 0.35 | 0.03 | 0.964 | V 81% |
| 148 | 4.29 to 4.30 | 0.02 | 0.01 | 0.962 | V 73% |
| 149 | 4.34 to 4.37 | 0.11 | 0.01 | 0.961 | V 78% |
| 150 | 4.42 to 4.44 | 0.00 | 0.03 | 0.959 | V 79% |
| 151 | 4.50 to 4.54 | 0.05 | 0.03 | 0.958 | V 84% |
| 152 | 4.56 to 4.57 | −0.23 | 0.05 | 0.957 | V 80% |
| 153 | 4.73 to 4.74 | 0.37 | 0.01 | 0.954 | V 89% |
| 154 | 4.96 to 5.00 | 1.22 | 0.01 | 0.949 | V 82% |
| 155 | 5.06 to 5.07 | 0.52 | 0.01 | 0.947 | V 92% |
| 156 | 5.22 to 5.23 | 0.27 | 0.01 | 0.944 | V 84% |
| 157 | 5.49 to 5.56 | −0.17 | 0.05 | 0.937 | V 91% |
| 158 | 5.58 to 5.61 | 0.18 | 0.02 | 0.936 | V 94% |
| 159 | 5.63 to 5.71 | −0.07 | 0.03 | 0.934 | V 90% |
| 160 | 5.86 to 5.88 | 0.05 | 0.01 | 0.930 | V 94% |
| 161 | 6.00 to 6.01 | 0.24 | 0.03 | 0.926 | V 91% |
| 162 | 6.03 to 6.05 | 0.29 | 0.04 | 0.926 | V 86% |
| 163 | 6.10 to 6.13 | 0.27 | 0.06 | 0.924 | V 89% |
| 164 | 6.15 to 6.16 | 0.56 | 0.05 | 0.923 | V 87% |
| 165 | 6.22 to 6.24 | 0.42 | 0.02 | 0.921 | V 91% |
| 166 | 6.35 to 6.37 | 0.10 | 0.05 | 0.918 | V 87% |
| 167 | 6.38 to 6.39 | −0.19 | 0.05 | 0.917 | V 88% |
| 168 | 6.55 to 6.56 | 0.29 | 0.02 | 0.913 | V 91% |
| 169 | 6.64 to 6.67 | 0.49 | 0.04 | 0.911 | V 87% |
| 170 | 6.69 to 6.72 | 0.39 | 0.02 | 0.909 | V 85% |
| 171 | 7.26 to 7.28 | 0.12 | 0.00 | 0.895 | V 88% |
| 172 | 7.47 to 7.49 | −0.10 | 0.02 | 0.889 | V 89% |
| 173 | 7.57 to 7.61 | 0.11 | 0.02 | 0.886 | V 85% |
| 174 | 7.63 to 7.68 | 0.29 | 0.10 | 0.884 | V 87% |
| 175 | 7.68 to 7.71 | 0.36 | 0.18 | 0.883 | V 88% |
| 176 | 7.73 to 7.75 | 0.29 | 0.21 | 0.882 | V 88% |
| 177 | 8.07 to 8.09 | 0.04 | 0.00 | 0.872 | V 88% |
| 178 | 9.25 to 9.25 | 0.01 | 0.02 | 0.836 | V 97% |
| 179 | 9.28 to 9.29 | 0.91 | 0.02 | 0.835 | V 96% |
| 180 | 9.90 to 9.92 | 0.18 | 0.00 | 0.815 | V 98% |

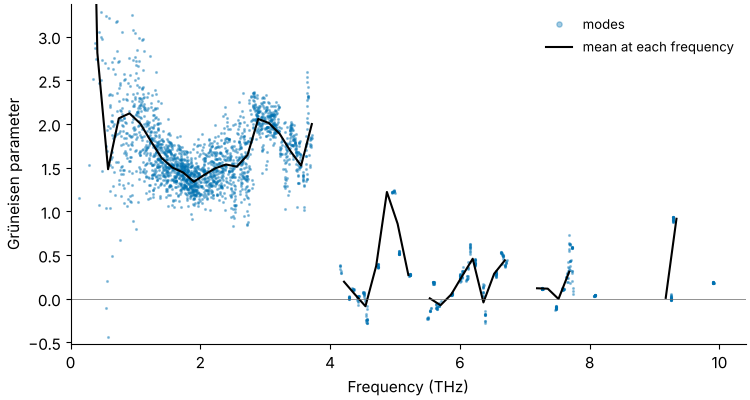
The volume Grüneisen parameters of 2,500 modes of S26 picked at random from the mesh, of which 19 lie outside the plot. A positive one softens as the crystal swells. Modes with a negative one hold 3.5% of the heat capacity at 300 K.

#### Expansion to first order

Warming at a fixed cell builds up a thermal pressure, positive in compression, whose slope with temperature is Σ c·γᵢ/V over the modes, where c is a mode's heat capacity. Letting the cell yield turns that into α = S·Σ c·γ/V. At 300 K, Cv = 2.9269 k per atom and V = 32.290 Å³ per atom, so Cv/V = 1.2515 MPa/K.

| Direction | γ, weighted by heat capacity | Thermal pressure's slope (MPa/K) | α (10⁻⁶/K) |
| --- | --- | --- | --- |
| xx | 1.431 | 1.791 | 25.33 |
| yy | 1.280 | 1.602 | 6.07 |
| zz | 1.597 | 1.999 | 26.45 |
| yz | −0.055 | −0.069 | −4.92 |
| xz | −0.008 | −0.010 | 0.59 |
| xy | −0.038 | −0.047 | −3.18 |

The first three add up to a volume coefficient of 57.9×10⁻⁶/K, and the shears are engineering strains. The tensor's principal values are 5.7, 25.3, 26.9×10⁻⁶/K. Zero-point motion alone swells the static cell by 0.30% in volume. The heat capacity at constant pressure adds T·V·α·C·α, which is 0.0761 k per atom at 300 K.

| T (K) | γ = αBV/Cv | α along a (10⁻⁶/K) | along b | along c | α volume | Volume over the static one (%) | Cp (J/(K mol of atoms)) |
| --- | --- | --- | --- | --- | --- | --- | --- |
| 30 | 1.754 | 16.24 | 3.22 | 9.15 | 27.56 | 0.337 | 9.579 |
| 40 | 1.704 | 19.32 | 4.53 | 12.96 | 35.75 | 0.369 | 12.808 |
| 50 | 1.666 | 21.24 | 5.48 | 15.77 | 41.44 | 0.408 | 15.196 |
| 75 | 1.592 | 23.54 | 6.66 | 20.08 | 49.24 | 0.522 | 18.941 |
| 100 | 1.543 | 24.42 | 7.02 | 22.41 | 52.82 | 0.650 | 21.016 |
| 125 | 1.511 | 24.81 | 7.13 | 23.79 | 54.70 | 0.785 | 22.275 |
| 150 | 1.490 | 25.01 | 7.14 | 24.67 | 55.81 | 0.923 | 23.091 |
| 200 | 1.466 | 25.19 | 7.12 | 25.65 | 56.98 | 1.206 | 24.059 |
| 250 | 1.454 | 25.27 | 7.09 | 26.16 | 57.55 | 1.492 | 24.608 |
| 300 | 1.447 | 25.31 | 7.07 | 26.45 | 57.86 | 1.781 | 24.969 |
| 350 | 1.443 | 25.33 | 7.06 | 26.63 | 58.06 | 2.071 | 25.234 |
| 400 | 1.440 | 25.35 | 7.05 | 26.75 | 58.18 | 2.361 | 25.447 |
| 450 | 1.438 | 25.36 | 7.04 | 26.83 | 58.27 | 2.652 | 25.628 |
| 500 | 1.437 | 25.37 | 7.04 | 26.89 | 58.33 | 2.944 | 25.789 |
| 600 | 1.435 | 25.37 | 7.03 | 26.97 | 58.42 | 3.528 | 26.075 |
| 700 | 1.434 | 25.38 | 7.02 | 27.02 | 58.47 | 4.112 | 26.334 |
| 800 | 1.433 | 25.38 | 7.02 | 27.05 | 58.50 | 4.697 | 26.579 |
| 900 | 1.432 | 25.39 | 7.02 | 27.07 | 58.52 | 5.282 | 26.815 |

Under 30 K the mesh is too coarse for the few modes that count. By 1000 K the strain from warming has passed 1.7% in the mean or 3% in one direction, and a theory of first order gives no value.

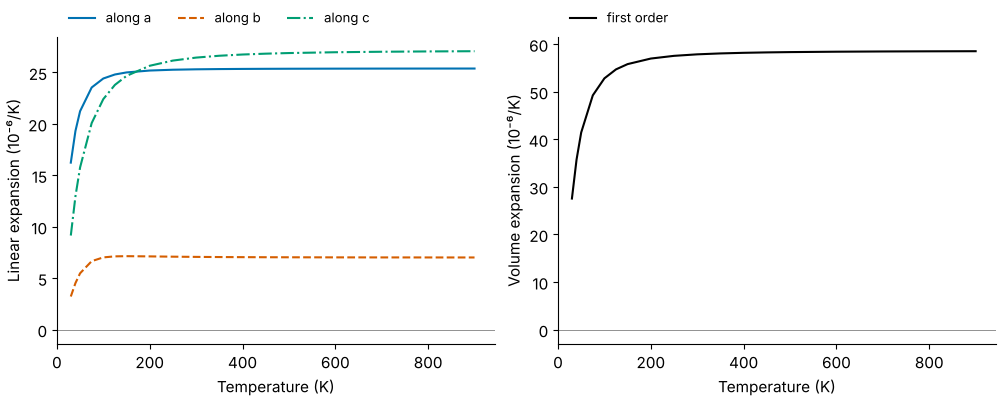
The coefficients of thermal expansion of S26, along the conventional cell's axes to first order (left) and of its volume (right). The first-order curves end before the strain from warming passes 1.7% in the mean or 3% in one direction.

#### The quasi-harmonic approximation over volume

At each of these volumes the cell's shape and the atoms were relaxed in the static potential, and the phonons were calculated again. Energies are in meV per atom, the static one being measured from the static minimum.

| Change (%) | Volume (Å³/atom) | Static energy | Static pressure (GPa) | Lowest mode (THz) | Mean (THz) | Phonons' free energy at 0 K | 300 K | 600 K | 900 K | In the fit |
| --- | --- | --- | --- | --- | --- | --- | --- | --- | --- | --- |
| 0.0 | 32.290 | 0.00 | 0.000 | 0.07 | 2.856 | 17.71 | −75.43 | −259.81 | −484.45 | no |
| 1.0 | 32.613 | 0.31 | −0.303 | 0.05 | 2.825 | 17.53 | −76.56 | −262.06 | −487.82 | no |
| 2.0 | 32.935 | 1.21 | −0.586 | 0.10i | 2.796 | 17.34 | −77.52 | −263.90 | −490.52 | no |
| 3.5 | 33.420 | 3.58 | −0.973 | 0.25i | 2.755 | 17.09 | −79.00 | −266.74 | −494.69 | no |
| 5.0 | 33.904 | 7.05 | −1.319 | 0.36i | 2.722 | 16.89 | −80.25 | −269.15 | −498.25 | no |
| 7.0 | 34.550 | 13.17 | −1.711 | 0.47i | 2.679 | 16.63 | −82.14 | −272.85 | −503.73 | no |
| 9.5 | 35.357 | 22.82 | −2.103 | 0.57i | 2.637 | 16.37 | −83.63 | −275.55 | −507.53 | no |

The scan's 2 volumes below the static one aren't shown, and the fit uses none of them.

Modes that are imaginary or under 0.1 THz are left out of the sums, and take their entropy with them. So the fit uses the longest run of volumes round the static one in which a real lowest mode keeps a third of its frequency, the share that is left out changes by under 0.05%, the cell relaxed, and the results lie on smooth curves.

Fewer than five volumes remain, or the least free energy lies outside them even at 0 K, so this route gives no value.

#### Error bars

The first-order calculation was repeated with a supercell of 120 atoms, a mesh of 6×4×4 and strains of ±1.0%. Its lowest mode is 0.17i THz. At 300 K the two runs give the following.

| Run | α along a (10⁻⁶/K) | along b | along c | α volume | γ = αBV/Cv | Static B (GPa) | Cp (J/(K mol of atoms)) | Entropy (J/(K mol of atoms)) |
| --- | --- | --- | --- | --- | --- | --- | --- | --- |
| Main | 25.31 | 7.07 | 26.45 | 57.86 | 1.45 | 31.30 | 24.97 | 49.82 |
| Repeated | 25.82 | 16.98 | 23.41 | 62.98 | 1.58 | 31.31 | 25.05 | 49.80 |

| Value | Source | Arithmetic | Change |
| --- | --- | --- | --- |
| Volume expansion, first order (10⁻⁶/K) | supercell, mesh and strain | 62.98 − 57.86 | 5.12 |
| Grüneisen parameter, αBV/Cv | supercell, mesh and strain | 1.58 − 1.45 | 0.13 |
| Cp (J/(K mol of atoms)) | supercell, mesh and strain | 25.05 − 24.97 | 0.08 |
| Cp (J/(K mol of atoms)) | the expansion's bar | 2 × 5.12/57.86 × 0.63, which is Cp − Cv | 0.11 |
| Vibrational entropy (J/(K mol of atoms)) | supercell, mesh and strain | 49.80 − 49.82 | −0.02 |
| Static bulk modulus (GPa) | supercell, mesh and strain | 31.31 − 31.30 | 0.01 |

A value's bar is the root of the sum of the squares of its changes, and at least one in the last place that is printed.

### The polymorph's values

| At 300 K | Value | Error bar | The bar covers |
| --- | --- | --- | --- |
| Volume expansion, first order (10⁻⁶/K) | 57.9 | ±5.1 | supercell, mesh and strain |
| Grüneisen parameter, αBV/Cv | 1.45 | ±0.13 | supercell, mesh and strain |
| Cp (J/(K mol of atoms)) | 24.97 | ±0.14 | supercell, mesh and strain; the expansion's bar |
| Vibrational entropy (J/(K mol of atoms)) | 49.82 | ±0.02 | supercell, mesh and strain |
| Static bulk modulus (GPa) | 31.3 | ±0.1 | supercell, mesh and strain |
| Cp (J/(g K)) | 0.163 | ±0.001 | supercell, mesh and strain; the expansion's bar |
| Debye temperature of the hot limit, from the mean square frequency (K) | 214 | not calculated | nothing |

The linear expansion of S26 at 300 K, to first order and in 10⁻⁶/K, is:

| Run | Along a | Along b | Along c | Least principal value | Middle | Greatest |
| --- | --- | --- | --- | --- | --- | --- |
| Main | 25.3 | 7.1 | 26.4 | 5.7 | 25.3 | 26.9 |
| Repeated with other settings | 25.8 | 17.0 | 23.4 | 12.5 | 23.1 | 27.4 |

As a test, six supercells were drawn from the harmonic phonons' own distribution of displacements, with zero-point motion. This is the rms force that the harmonic constants miss in them, as a share of the whole, at the first of 100, 300 and 600 K where it passes 40%. A large share need not shift an element's mean frequency much.

| T (K) | All atoms of S26 | V | Sr | Po |
| --- | --- | --- | --- | --- |
| 300 | 43% | 55% | 31% | 34% |

No bar covers anharmonicity beyond the quasi-harmonic level or the functional's error. For S26 the route over volume gave too little to compare with, so the expansion's bar lacks the two theories' difference, which may be its largest part. For these phonons DFT's structure of S26 was relaxed afresh in PET-MAD, which changed it by −2.1% in volume and up to 0.83 Å in an atom's place. The phonons are those of the result, which can differ from the search's structure too. The potential has no spins, so magnetic order, its heat capacity and its coupling to the lattice are left out. In S26 43% of the rms force at 300 K isn't harmonic, so its values at that temperature and above are rough. No separate long-range electric term is added to the phonons, so the splitting of longitudinal from transverse optical modes is missing at Γ and rough near it. Values above room temperature assume that the phase survives.

## Thermal conductivity of the lattice of polymorph S26

The potential here is PET-MAD (pet-mad-s v1.6.0), an open one that learned r²SCAN and covers these elements. It has no spin–orbit coupling, and no bar covers that. Po is given a mass of 208.98, and the heat and damage of radioactive decay are left out.

Phonons carry heat in two ways. Each mode travels as a particle until it is scattered, which gives κ = Σ c·v·v·τ/V from its heat capacity c, group velocity v and lifetime τ. Where branches lie closer together than their widths, heat also passes between them like a wave. That second part, the coherence, comes from the terms of the Green–Kubo formula that join two different branches at one wave vector, each weighted by a Lorentzian of their difference in frequency with the sum of their widths. It is negligible in simple crystals, but its share grows with temperature, and it can dominate in large or soft cells. Both need the modes' widths, and so the cubic part of the energy.

### Polymorph S26

The structure (60 atoms in the primitive cell) is at rest in the potential, and its harmonic constants come from a supercell of 240 atoms.

#### How anharmonic it is

Six supercells were drawn at each temperature from the harmonic phonons' own distribution of displacements, with zero-point motion and without modes under 0.3 THz. The measure is the rms of the force that the harmonic constants miss, over the rms of the whole force. Perturbation theory is taken here to be rough where that passes 0.4.

| T (K) | All atoms | V | Sr | Po |
| --- | --- | --- | --- | --- |
| 100 | 0.245 | 0.299 | 0.193 | 0.204 |
| 300 | 0.429 | 0.553 | 0.310 | 0.335 |
| 600 | 0.456 | 0.498 | 0.489 | 0.422 |

#### Third-order force constants

Each atom of the primitive cell was moved by ±0.03 Å along each axis, together with each atom within 6.96 Å of it, in a supercell of 120 atoms. That took 97,488 supercells. From the force F on a third atom, Φ = −[F(+,+) − F(+,−) − F(−,+) + F(−,−)]/(4h²), where h is the step. The constants were kept for the 62,730 ordered sets of three atoms, the first in the primitive cell, that all lie within that range of one another. They should not depend on the order of the three, and averaging over the orders changed them by 1.42%. They should also sum to zero over any one atom, since moving the whole crystal costs nothing. The cut-off breaks that rule slightly, and restoring it changed them by 2.85%.

#### Widths

A mode decays into two others, or merges with one, at a rate given by the golden rule, and its width is that rate over 2π. The sum runs over a mesh of 72 wave vectors, of which 38 are distinct, with tetrahedra for the conservation of energy. Natural isotopes add a width that doesn't depend on temperature. Widths here are full widths in THz, and a lifetime is τ = 1/(2π × width). These are the optical modes at Γ. The rule fails for a mode that is wider than its frequency, and overstates the isotopes' width in a flat branch. No separate long-range electric term is added to the phonons, so the splitting of longitudinal from transverse optical modes is missing at Γ and rough near it.

| Mode | THz | Width at 100 K | 300 K | 600 K | From isotopes | Lifetime at 300 K (ps) |
| --- | --- | --- | --- | --- | --- | --- |
| 4 | 0.52 | 0.1647 | 0.5100 | overdamped | 0.0000 | 0.312 |
| 5 | 0.67 | 0.0229 | 0.0712 | 0.1428 | 0.0000 | 2.24 |
| 6 | 0.69 | 0.0158 | 0.0494 | 0.0993 | 0.0000 | 3.22 |
| 7 | 0.77 | 0.0349 | 0.1084 | 0.2176 | 0.0000 | 1.47 |
| 8 | 0.78 | 0.0244 | 0.0762 | 0.1531 | 0.0000 | 2.09 |
| 9 | 0.80 | 0.0805 | 0.2481 | 0.4975 | 0.0000 | 0.642 |
| 10 | 0.85 | 0.0238 | 0.0736 | 0.1476 | 0.0000 | 2.16 |
| 11 | 0.89 | 0.0432 | 0.1346 | 0.2702 | 0.0000 | 1.18 |
| 12 | 0.91 | 0.0304 | 0.0965 | 0.1943 | 0.0000 | 1.65 |
| 13 | 0.96 | 0.0733 | 0.2252 | 0.4515 | 0.0000 | 0.707 |
| 14 | 0.99 | 0.0613 | 0.1883 | 0.3774 | 0.0000 | 0.845 |
| 15 | 1.04 | 0.0487 | 0.1507 | 0.3025 | 0.0000 | 1.06 |
| 16 | 1.07 | 0.0652 | 0.1992 | 0.3992 | 0.0000 | 0.799 |
| 17 | 1.12 | 0.0697 | 0.2127 | 0.4262 | 0.0000 | 0.748 |
| 18 | 1.15 | 0.0371 | 0.1150 | 0.2309 | 0.0000 | 1.38 |
| 19 | 1.17 | 0.0741 | 0.2292 | 0.4599 | 0.0000 | 0.694 |
| 20 | 1.20 | 0.0485 | 0.1488 | 0.2983 | 0.0000 | 1.07 |
| 21 | 1.21 | 0.0698 | 0.2171 | 0.4358 | 0.0000 | 0.733 |
| 22 | 1.23 | 0.0341 | 0.1052 | 0.2110 | 0.0000 | 1.51 |
| 23 | 1.25 | 0.0503 | 0.1563 | 0.3138 | 0.0000 | 1.02 |
| 24 | 1.26 | 0.0481 | 0.1495 | 0.3001 | 0.0000 | 1.06 |
| 25 | 1.27 | 0.0825 | 0.2545 | 0.5106 | 0.0000 | 0.625 |
| 26 | 1.29 | 0.0644 | 0.1976 | 0.3961 | 0.0000 | 0.805 |
| 27 | 1.31 | 0.0371 | 0.1147 | 0.2301 | 0.0000 | 1.39 |
| 28 | 1.32 | 0.0397 | 0.1218 | 0.2442 | 0.0000 | 1.31 |
| 29 | 1.32 | 0.0320 | 0.0997 | 0.2002 | 0.0000 | 1.60 |
| 30 | 1.35 | 0.0464 | 0.1438 | 0.2887 | 0.0000 | 1.11 |
| 31 | 1.36 | 0.0464 | 0.1430 | 0.2867 | 0.0000 | 1.11 |
| 32 | 1.37 | 0.0669 | 0.2067 | 0.4147 | 0.0000 | 0.770 |
| 33 | 1.38 | 0.0405 | 0.1263 | 0.2537 | 0.0000 | 1.26 |
| 34 | 1.40 | 0.0553 | 0.1699 | 0.3407 | 0.0000 | 0.937 |
| 35 | 1.41 | 0.0502 | 0.1536 | 0.3078 | 0.0000 | 1.04 |
| 36 | 1.42 | 0.0438 | 0.1348 | 0.2703 | 0.0000 | 1.18 |
| 37 | 1.43 | 0.0319 | 0.0988 | 0.1982 | 0.0000 | 1.61 |
| 38 | 1.45 | 0.0545 | 0.1720 | 0.3460 | 0.0000 | 0.925 |
| 39 | 1.46 | 0.0336 | 0.1033 | 0.2071 | 0.0000 | 1.54 |
| 40 | 1.47 | 0.0469 | 0.1473 | 0.2962 | 0.0000 | 1.08 |
| 41 | 1.49 | 0.0336 | 0.1037 | 0.2081 | 0.0000 | 1.53 |
| 42 | 1.50 | 0.0436 | 0.1360 | 0.2732 | 0.0000 | 1.17 |
| 43 | 1.51 | 0.0452 | 0.1389 | 0.2785 | 0.0000 | 1.15 |
| 44 | 1.53 | 0.0412 | 0.1267 | 0.2541 | 0.0000 | 1.26 |
| 45 | 1.54 | 0.0406 | 0.1254 | 0.2516 | 0.0000 | 1.27 |
| 46 | 1.55 | 0.0433 | 0.1329 | 0.2663 | 0.0000 | 1.20 |
| 47 | 1.57 | 0.0426 | 0.1310 | 0.2627 | 0.0000 | 1.21 |
| 48 | 1.59 | 0.0545 | 0.1684 | 0.3379 | 0.0000 | 0.945 |
| 49 | 1.60 | 0.0621 | 0.1909 | 0.3828 | 0.0000 | 0.834 |
| 50 | 1.61 | 0.0403 | 0.1255 | 0.2520 | 0.0000 | 1.27 |
| 51 | 1.63 | 0.0500 | 0.1533 | 0.3072 | 0.0000 | 1.04 |
| 52 | 1.65 | 0.0392 | 0.1213 | 0.2436 | 0.0000 | 1.31 |
| 53 | 1.66 | 0.0473 | 0.1458 | 0.2924 | 0.0000 | 1.09 |
| 54 | 1.67 | 0.0436 | 0.1368 | 0.2749 | 0.0000 | 1.16 |
| 55 | 1.68 | 0.0373 | 0.1152 | 0.2313 | 0.0000 | 1.38 |
| 56 | 1.69 | 0.0446 | 0.1375 | 0.2758 | 0.0000 | 1.16 |
| 57 | 1.70 | 0.0314 | 0.0972 | 0.1951 | 0.0000 | 1.64 |
| 58 | 1.72 | 0.0405 | 0.1259 | 0.2529 | 0.0000 | 1.26 |
| 59 | 1.72 | 0.0407 | 0.1303 | 0.2625 | 0.0000 | 1.22 |
| 60 | 1.75 | 0.0445 | 0.1363 | 0.2731 | 0.0000 | 1.17 |
| 61 | 1.75 | 0.0576 | 0.1775 | 0.3559 | 0.0000 | 0.897 |
| 62 | 1.78 | 0.0414 | 0.1272 | 0.2551 | 0.0000 | 1.25 |
| 63 | 1.78 | 0.0429 | 0.1313 | 0.2631 | 0.0000 | 1.21 |
| 64 | 1.81 | 0.0349 | 0.1080 | 0.2167 | 0.0000 | 1.47 |
| 65 | 1.82 | 0.0524 | 0.1665 | 0.3355 | 0.0000 | 0.956 |
| 66 | 1.83 | 0.0325 | 0.0997 | 0.1998 | 0.0000 | 1.60 |
| 67 | 1.84 | 0.0461 | 0.1423 | 0.2856 | 0.0000 | 1.12 |
| 68 | 1.85 | 0.0463 | 0.1436 | 0.2884 | 0.0000 | 1.11 |
| 69 | 1.86 | 0.0447 | 0.1393 | 0.2797 | 0.0000 | 1.14 |
| 70 | 1.87 | 0.0356 | 0.1098 | 0.2203 | 0.0000 | 1.45 |
| 71 | 1.89 | 0.0672 | 0.2102 | 0.4225 | 0.0000 | 0.757 |
| 72 | 1.89 | 0.0406 | 0.1248 | 0.2502 | 0.0000 | 1.28 |
| 73 | 1.91 | 0.0398 | 0.1213 | 0.2430 | 0.0000 | 1.31 |
| 74 | 1.92 | 0.0470 | 0.1448 | 0.2904 | 0.0000 | 1.10 |
| 75 | 1.95 | 0.0637 | 0.1936 | 0.3878 | 0.0000 | 0.822 |
| 76 | 1.96 | 0.0547 | 0.1695 | 0.3403 | 0.0000 | 0.939 |
| 77 | 1.97 | 0.0449 | 0.1370 | 0.2746 | 0.0000 | 1.16 |
| 78 | 1.98 | 0.0668 | 0.2079 | 0.4181 | 0.0000 | 0.765 |
| 79 | 2.01 | 0.0443 | 0.1359 | 0.2725 | 0.0000 | 1.17 |
| 80 | 2.04 | 0.0636 | 0.1923 | 0.3851 | 0.0001 | 0.827 |
| 81 | 2.05 | 0.0333 | 0.1024 | 0.2054 | 0.0000 | 1.55 |
| 82 | 2.06 | 0.0449 | 0.1378 | 0.2764 | 0.0000 | 1.15 |
| 83 | 2.07 | 0.0769 | 0.2346 | 0.4700 | 0.0000 | 0.678 |
| 84 | 2.10 | 0.0359 | 0.1114 | 0.2237 | 0.0000 | 1.43 |
| 85 | 2.11 | 0.0774 | 0.2340 | 0.4685 | 0.0001 | 0.680 |
| 86 | 2.15 | 0.0657 | 0.2003 | 0.4013 | 0.0001 | 0.794 |
| 87 | 2.17 | 0.0650 | 0.2000 | 0.4014 | 0.0000 | 0.796 |
| 88 | 2.19 | 0.0593 | 0.1817 | 0.3644 | 0.0001 | 0.875 |
| 89 | 2.20 | 0.0538 | 0.1687 | 0.3393 | 0.0000 | 0.943 |
| 90 | 2.23 | 0.0399 | 0.1258 | 0.2531 | 0.0000 | 1.26 |
| 91 | 2.25 | 0.0661 | 0.1999 | 0.4001 | 0.0000 | 0.796 |
| 92 | 2.26 | 0.0487 | 0.1492 | 0.2993 | 0.0001 | 1.07 |
| 93 | 2.30 | 0.0542 | 0.1657 | 0.3321 | 0.0001 | 0.960 |
| 94 | 2.31 | 0.0731 | 0.2200 | 0.4402 | 0.0001 | 0.723 |
| 95 | 2.36 | 0.1309 | 0.3938 | 0.7880 | 0.0001 | 0.404 |
| 96 | 2.38 | 0.0564 | 0.1703 | 0.3410 | 0.0002 | 0.933 |
| 97 | 2.39 | 0.0594 | 0.1802 | 0.3610 | 0.0004 | 0.881 |
| 98 | 2.40 | 0.0991 | 0.2996 | 0.5998 | 0.0001 | 0.531 |
| 99 | 2.44 | 0.0605 | 0.1824 | 0.3650 | 0.0002 | 0.872 |
| 100 | 2.46 | 0.0504 | 0.1523 | 0.3048 | 0.0001 | 1.04 |
| 101 | 2.50 | 0.0605 | 0.1838 | 0.3682 | 0.0002 | 0.865 |
| 102 | 2.53 | 0.0750 | 0.2288 | 0.4585 | 0.0001 | 0.695 |
| 103 | 2.53 | 0.0621 | 0.1871 | 0.3744 | 0.0002 | 0.850 |
| 104 | 2.58 | 0.0539 | 0.1644 | 0.3296 | 0.0000 | 0.968 |
| 105 | 2.59 | 0.0542 | 0.1681 | 0.3381 | 0.0003 | 0.945 |
| 106 | 2.62 | 0.0603 | 0.1832 | 0.3669 | 0.0004 | 0.867 |
| 107 | 2.63 | 0.1050 | 0.3208 | 0.6430 | 0.0001 | 0.496 |
| 108 | 2.67 | 0.0616 | 0.1836 | 0.3670 | 0.0003 | 0.866 |
| 109 | 2.68 | 0.0723 | 0.2188 | 0.4382 | 0.0003 | 0.726 |
| 110 | 2.70 | 0.0578 | 0.1736 | 0.3473 | 0.0003 | 0.915 |
| 111 | 2.72 | 0.0877 | 0.2638 | 0.5278 | 0.0003 | 0.603 |
| 112 | 2.77 | 0.0579 | 0.1725 | 0.3448 | 0.0001 | 0.922 |
| 113 | 2.77 | 0.0716 | 0.2161 | 0.4326 | 0.0002 | 0.736 |
| 114 | 2.80 | 0.0811 | 0.2439 | 0.4881 | 0.0006 | 0.651 |
| 115 | 2.84 | 0.0526 | 0.1568 | 0.3134 | 0.0010 | 1.01 |
| 116 | 2.86 | 0.0552 | 0.1661 | 0.3325 | 0.0010 | 0.953 |
| 117 | 2.91 | 0.0774 | 0.2313 | 0.4625 | 0.0009 | 0.685 |
| 118 | 2.91 | 0.0635 | 0.1882 | 0.3761 | 0.0010 | 0.841 |
| 119 | 2.92 | 0.0917 | 0.2746 | 0.5493 | 0.0006 | 0.578 |
| 120 | 2.94 | 0.0965 | 0.2876 | 0.5750 | 0.0013 | 0.551 |
| 121 | 2.98 | 0.0524 | 0.1548 | 0.3091 | 0.0002 | 1.03 |
| 122 | 3.02 | 0.1011 | 0.3047 | 0.6099 | 0.0009 | 0.521 |
| 123 | 3.07 | 0.0599 | 0.1772 | 0.3540 | 0.0009 | 0.894 |
| 124 | 3.09 | 0.1133 | 0.3370 | 0.6736 | 0.0008 | 0.471 |
| 125 | 3.09 | 0.0662 | 0.1961 | 0.3919 | 0.0009 | 0.808 |
| 126 | 3.11 | 0.0576 | 0.1701 | 0.3397 | 0.0014 | 0.928 |
| 127 | 3.14 | 0.0720 | 0.2119 | 0.4230 | 0.0008 | 0.748 |
| 128 | 3.15 | 0.0728 | 0.2176 | 0.4353 | 0.0017 | 0.726 |
| 129 | 3.16 | 0.0589 | 0.1721 | 0.3433 | 0.0002 | 0.924 |
| 130 | 3.19 | 0.0643 | 0.1875 | 0.3741 | 0.0001 | 0.848 |
| 131 | 3.22 | 0.0640 | 0.1906 | 0.3810 | 0.0000 | 0.835 |
| 132 | 3.25 | 0.0608 | 0.1828 | 0.3660 | 0.0009 | 0.866 |
| 133 | 3.32 | 0.1084 | 0.3232 | 0.6461 | 0.0008 | 0.491 |
| 134 | 3.33 | 0.1131 | 0.3424 | 0.6859 | 0.0021 | 0.462 |
| 135 | 3.35 | 0.0735 | 0.2221 | 0.4450 | 0.0009 | 0.714 |
| 136 | 3.39 | 0.0867 | 0.2585 | 0.5170 | 0.0092 | 0.594 |
| 137 | 3.41 | 0.0601 | 0.1766 | 0.3524 | 0.0008 | 0.897 |
| 138 | 3.44 | 0.0885 | 0.2619 | 0.5233 | 0.0005 | 0.606 |
| 139 | 3.46 | 0.0713 | 0.2114 | 0.4224 | 0.0069 | 0.729 |
| 140 | 3.49 | 0.0823 | 0.2436 | 0.4868 | 0.0035 | 0.644 |
| 141 | 3.53 | 0.0660 | 0.1952 | 0.3901 | 0.0044 | 0.797 |
| 142 | 3.55 | 0.1036 | 0.3104 | 0.6213 | 0.0000 | 0.513 |
| 143 | 3.60 | 0.1365 | 0.4064 | 0.8125 | 0.0048 | 0.387 |
| 144 | 3.62 | 0.0681 | 0.1988 | 0.3967 | 0.0003 | 0.799 |
| 145 | 3.66 | 0.0741 | 0.2190 | 0.4376 | 0.0023 | 0.719 |
| 146 | 3.72 | 0.0805 | 0.2385 | 0.4766 | 0.0000 | 0.667 |
| 147 | 4.15 | 0.1336 | 0.4141 | 0.8318 | 0.0003 | 0.384 |
| 148 | 4.29 | 0.1127 | 0.3379 | 0.6763 | 0.0001 | 0.471 |
| 149 | 4.36 | 0.1505 | 0.4545 | 0.9102 | 0.0005 | 0.350 |
| 150 | 4.43 | 0.2598 | 0.7932 | 1.5906 | 0.0003 | 0.201 |
| 151 | 4.50 | 0.1356 | 0.4042 | 0.8084 | 0.0000 | 0.394 |
| 152 | 4.56 | 0.1439 | 0.4440 | 0.8910 | 0.0007 | 0.358 |
| 153 | 4.74 | 0.1558 | 0.4672 | 0.9350 | 0.0024 | 0.339 |
| 154 | 5.00 | 0.1613 | 0.4920 | 0.9865 | 0.0000 | 0.323 |
| 155 | 5.07 | 0.1189 | 0.3738 | 0.7517 | 0.0009 | 0.425 |
| 156 | 5.23 | 0.0997 | 0.2992 | 0.5988 | 0.0011 | 0.530 |
| 157 | 5.56 | 0.1360 | 0.3904 | 0.7777 | 0.0002 | 0.407 |
| 158 | 5.59 | 0.1722 | 0.4984 | 0.9936 | 0.0008 | 0.319 |
| 159 | 5.71 | 0.2000 | 0.5889 | 1.1770 | 0.0000 | 0.270 |
| 160 | 5.86 | 0.2218 | 0.6548 | 1.3083 | 0.0000 | 0.243 |
| 161 | 6.01 | 0.1359 | 0.3889 | 0.7745 | 0.0017 | 0.408 |
| 162 | 6.04 | 0.0834 | 0.2432 | 0.4853 | 0.0006 | 0.653 |
| 163 | 6.12 | 0.0959 | 0.2766 | 0.5514 | 0.0001 | 0.575 |
| 164 | 6.15 | 0.1220 | 0.3522 | 0.7021 | 0.0009 | 0.451 |
| 165 | 6.23 | 0.1423 | 0.4077 | 0.8123 | 0.0012 | 0.389 |
| 166 | 6.36 | 0.1872 | 0.5444 | 1.0864 | 0.0005 | 0.292 |
| 167 | 6.39 | 0.1458 | 0.4260 | 0.8507 | 0.0005 | 0.373 |
| 168 | 6.56 | 0.1349 | 0.4020 | 0.8048 | 0.0030 | 0.393 |
| 169 | 6.67 | 0.2046 | 0.5955 | 1.1886 | 0.0000 | 0.267 |
| 170 | 6.71 | 0.1264 | 0.3562 | 0.7083 | 0.0003 | 0.446 |
| 171 | 7.26 | 0.1496 | 0.4274 | 0.8513 | 0.0011 | 0.371 |
| 172 | 7.48 | 0.1580 | 0.4321 | 0.8560 | 0.0012 | 0.367 |
| 173 | 7.57 | 0.2309 | 0.6930 | 1.3871 | 0.0007 | 0.229 |
| 174 | 7.67 | 0.1465 | 0.4047 | 0.8028 | 0.0003 | 0.393 |
| 175 | 7.68 | 0.1312 | 0.3522 | 0.6963 | 0.0000 | 0.452 |
| 176 | 7.75 | 0.1362 | 0.3725 | 0.7381 | 0.0000 | 0.427 |
| 177 | 8.08 | 0.3790 | 1.0538 | 2.0899 | 0.0033 | 0.151 |
| 178 | 9.25 | 0.2197 | 0.5284 | 1.0296 | 0.0057 | 0.298 |
| 179 | 9.29 | 0.0745 | 0.1834 | 0.3583 | 0.0000 | 0.868 |
| 180 | 9.92 | 0.0921 | 0.2189 | 0.4256 | 0.0000 | 0.727 |

Over the whole mesh at 300 K, with the branches numbered by frequency and the means weighted by heat capacity:

| Branch | Mean THz | Heat capacity (kJ/(m³ K)) | Mean speed (km/s) | Mean width (THz) | Particle conductivity (mW/(m K)) |
| --- | --- | --- | --- | --- | --- |
| 1 | 0.35 | 7.0 | 0.775 | 0.1210 | 5.6 |
| 2 | 0.43 | 7.0 | 0.753 | 0.1313 | 8.4 |
| 3 | 0.51 | 7.0 | 0.517 | 0.1841 | 2.3 |
| 4 | 0.57 | 7.1 | 0.397 | 0.1876 | 0.7 |
| 5 | 0.63 | 7.1 | 0.456 | 0.1403 | 0.9 |
| 6 | 0.67 | 7.1 | 0.414 | 0.1246 | 0.9 |
| 7 | 0.73 | 7.1 | 0.396 | 0.1257 | 0.7 |
| 8 | 0.77 | 7.1 | 0.370 | 0.1260 | 0.7 |
| 9 | 0.80 | 7.1 | 0.368 | 0.1230 | 0.6 |
| 10 | 0.84 | 7.1 | 0.344 | 0.1264 | 0.5 |
| 11 | 0.89 | 7.1 | 0.262 | 0.1211 | 0.3 |
| 12 | 0.92 | 7.1 | 0.270 | 0.1408 | 0.3 |
| 13 | 0.95 | 7.1 | 0.381 | 0.1473 | 0.5 |
| 14 | 0.97 | 7.1 | 0.328 | 0.1412 | 0.4 |
| 15 | 1.00 | 7.1 | 0.338 | 0.1551 | 0.4 |
| 16 | 1.02 | 7.1 | 0.370 | 0.1537 | 0.5 |
| 17 | 1.05 | 7.1 | 0.304 | 0.1557 | 0.3 |
| 18 | 1.07 | 7.1 | 0.276 | 0.1572 | 0.3 |
| 19 | 1.09 | 7.1 | 0.270 | 0.1536 | 0.3 |
| 20 | 1.12 | 7.1 | 0.279 | 0.1450 | 0.3 |
| 21 | 1.14 | 7.1 | 0.307 | 0.1639 | 0.3 |
| 22 | 1.17 | 7.1 | 0.235 | 0.1540 | 0.2 |
| 23 | 1.19 | 7.1 | 0.244 | 0.1424 | 0.3 |
| 24 | 1.21 | 7.1 | 0.285 | 0.1466 | 0.3 |
| 25 | 1.23 | 7.1 | 0.187 | 0.1630 | 0.1 |
| 26 | 1.24 | 7.1 | 0.220 | 0.1628 | 0.2 |
| 27 | 1.26 | 7.1 | 0.195 | 0.1546 | 0.1 |
| 28 | 1.28 | 7.1 | 0.209 | 0.1716 | 0.2 |
| 29 | 1.30 | 7.1 | 0.217 | 0.1539 | 0.2 |
| 30 | 1.32 | 7.1 | 0.204 | 0.1562 | 0.1 |
| 31 | 1.34 | 7.1 | 0.169 | 0.1407 | 0.1 |
| 32 | 1.35 | 7.1 | 0.202 | 0.1428 | 0.2 |
| 33 | 1.37 | 7.1 | 0.223 | 0.1409 | 0.2 |
| 34 | 1.39 | 7.1 | 0.159 | 0.1411 | 0.1 |
| 35 | 1.41 | 7.1 | 0.208 | 0.1414 | 0.2 |
| 36 | 1.42 | 7.1 | 0.184 | 0.1366 | 0.1 |
| 37 | 1.44 | 7.1 | 0.196 | 0.1347 | 0.1 |
| 38 | 1.45 | 7.1 | 0.179 | 0.1335 | 0.1 |
| 39 | 1.47 | 7.1 | 0.200 | 0.1309 | 0.2 |
| 40 | 1.49 | 7.1 | 0.210 | 0.1332 | 0.2 |
| 41 | 1.50 | 7.1 | 0.190 | 0.1215 | 0.2 |
| 42 | 1.52 | 7.1 | 0.201 | 0.1253 | 0.2 |
| 43 | 1.53 | 7.1 | 0.182 | 0.1212 | 0.2 |
| 44 | 1.55 | 7.1 | 0.148 | 0.1267 | 0.1 |
| 45 | 1.56 | 7.1 | 0.152 | 0.1261 | 0.1 |
| 46 | 1.57 | 7.1 | 0.146 | 0.1316 | 0.1 |
| 47 | 1.59 | 7.1 | 0.162 | 0.1294 | 0.1 |
| 48 | 1.60 | 7.1 | 0.143 | 0.1306 | 0.1 |
| 49 | 1.62 | 7.1 | 0.165 | 0.1315 | 0.1 |
| 50 | 1.63 | 7.1 | 0.143 | 0.1295 | 0.1 |
| 51 | 1.64 | 7.1 | 0.139 | 0.1299 | 0.1 |
| 52 | 1.66 | 7.1 | 0.136 | 0.1252 | 0.1 |
| 53 | 1.67 | 7.1 | 0.148 | 0.1248 | 0.1 |
| 54 | 1.69 | 7.1 | 0.131 | 0.1313 | 0.1 |
| 55 | 1.70 | 7.1 | 0.120 | 0.1278 | 0.1 |
| 56 | 1.72 | 7.1 | 0.150 | 0.1321 | 0.1 |
| 57 | 1.73 | 7.1 | 0.139 | 0.1407 | 0.1 |
| 58 | 1.74 | 7.1 | 0.141 | 0.1339 | 0.1 |
| 59 | 1.76 | 7.1 | 0.156 | 0.1362 | 0.1 |
| 60 | 1.77 | 7.1 | 0.152 | 0.1356 | 0.1 |
| 61 | 1.79 | 7.1 | 0.149 | 0.1285 | 0.1 |
| 62 | 1.80 | 7.1 | 0.131 | 0.1329 | 0.1 |
| 63 | 1.81 | 7.1 | 0.139 | 0.1384 | 0.1 |
| 64 | 1.82 | 7.1 | 0.128 | 0.1360 | 0.1 |
| 65 | 1.84 | 7.1 | 0.136 | 0.1444 | 0.1 |
| 66 | 1.85 | 7.1 | 0.124 | 0.1357 | 0.1 |
| 67 | 1.86 | 7.1 | 0.142 | 0.1385 | 0.1 |
| 68 | 1.88 | 7.1 | 0.122 | 0.1398 | 0.1 |
| 69 | 1.89 | 7.1 | 0.124 | 0.1446 | 0.1 |
| 70 | 1.90 | 7.1 | 0.128 | 0.1427 | 0.1 |
| 71 | 1.91 | 7.1 | 0.129 | 0.1410 | 0.1 |
| 72 | 1.93 | 7.1 | 0.144 | 0.1445 | 0.1 |
| 73 | 1.95 | 7.1 | 0.142 | 0.1417 | 0.1 |
| 74 | 1.96 | 7.1 | 0.152 | 0.1462 | 0.1 |
| 75 | 1.98 | 7.1 | 0.170 | 0.1476 | 0.1 |
| 76 | 1.99 | 7.1 | 0.175 | 0.1368 | 0.1 |
| 77 | 2.01 | 7.1 | 0.204 | 0.1421 | 0.2 |
| 78 | 2.03 | 7.1 | 0.256 | 0.1436 | 0.2 |
| 79 | 2.05 | 7.1 | 0.240 | 0.1424 | 0.2 |
| 80 | 2.07 | 7.1 | 0.235 | 0.1545 | 0.2 |
| 81 | 2.08 | 7.1 | 0.190 | 0.1580 | 0.1 |
| 82 | 2.10 | 7.1 | 0.247 | 0.1711 | 0.2 |
| 83 | 2.12 | 7.1 | 0.273 | 0.1857 | 0.3 |
| 84 | 2.14 | 7.1 | 0.200 | 0.1973 | 0.1 |
| 85 | 2.16 | 7.1 | 0.188 | 0.1984 | 0.1 |
| 86 | 2.18 | 7.1 | 0.213 | 0.1906 | 0.1 |
| 87 | 2.20 | 7.1 | 0.222 | 0.1778 | 0.1 |
| 88 | 2.22 | 7.1 | 0.159 | 0.1805 | 0.1 |
| 89 | 2.24 | 7.1 | 0.168 | 0.1796 | 0.1 |
| 90 | 2.26 | 7.0 | 0.245 | 0.1786 | 0.2 |
| 91 | 2.28 | 7.0 | 0.245 | 0.1910 | 0.2 |
| 92 | 2.31 | 7.0 | 0.226 | 0.2117 | 0.2 |
| 93 | 2.33 | 7.0 | 0.257 | 0.2183 | 0.2 |
| 94 | 2.35 | 7.0 | 0.225 | 0.2417 | 0.1 |
| 95 | 2.38 | 7.0 | 0.151 | 0.2374 | 0.1 |
| 96 | 2.40 | 7.0 | 0.185 | 0.2432 | 0.1 |
| 97 | 2.42 | 7.0 | 0.268 | 0.2435 | 0.2 |
| 98 | 2.45 | 7.0 | 0.255 | 0.2114 | 0.2 |
| 99 | 2.47 | 7.0 | 0.172 | 0.2134 | 0.1 |
| 100 | 2.49 | 7.0 | 0.214 | 0.1896 | 0.2 |
| 101 | 2.51 | 7.0 | 0.135 | 0.1900 | 0.1 |
| 102 | 2.53 | 7.0 | 0.146 | 0.1811 | 0.1 |
| 103 | 2.55 | 7.0 | 0.187 | 0.1697 | 0.1 |
| 104 | 2.58 | 7.0 | 0.163 | 0.2000 | 0.1 |
| 105 | 2.60 | 7.0 | 0.131 | 0.2101 | 0.0 |
| 106 | 2.62 | 7.0 | 0.114 | 0.2228 | 0.0 |
| 107 | 2.64 | 7.0 | 0.106 | 0.2308 | 0.0 |
| 108 | 2.66 | 7.0 | 0.127 | 0.2166 | 0.0 |
| 109 | 2.68 | 7.0 | 0.130 | 0.2142 | 0.0 |
| 110 | 2.70 | 7.0 | 0.142 | 0.2137 | 0.1 |
| 111 | 2.73 | 7.0 | 0.100 | 0.2412 | 0.0 |
| 112 | 2.75 | 7.0 | 0.129 | 0.1957 | 0.0 |
| 113 | 2.78 | 7.0 | 0.169 | 0.2002 | 0.1 |
| 114 | 2.81 | 7.0 | 0.162 | 0.2035 | 0.1 |
| 115 | 2.84 | 7.0 | 0.253 | 0.1870 | 0.4 |
| 116 | 2.86 | 7.0 | 0.135 | 0.2027 | 0.1 |
| 117 | 2.89 | 7.0 | 0.088 | 0.2044 | 0.0 |
| 118 | 2.91 | 7.0 | 0.138 | 0.2198 | 0.1 |
| 119 | 2.93 | 7.0 | 0.098 | 0.2307 | 0.0 |
| 120 | 2.95 | 7.0 | 0.123 | 0.2600 | 0.0 |
| 121 | 2.97 | 7.0 | 0.120 | 0.2354 | 0.0 |
| 122 | 3.00 | 7.0 | 0.162 | 0.2605 | 0.1 |
| 123 | 3.02 | 7.0 | 0.175 | 0.2244 | 0.1 |
| 124 | 3.04 | 7.0 | 0.168 | 0.2276 | 0.1 |
| 125 | 3.06 | 7.0 | 0.150 | 0.2250 | 0.1 |
| 126 | 3.08 | 7.0 | 0.186 | 0.1931 | 0.1 |
| 127 | 3.10 | 7.0 | 0.140 | 0.1880 | 0.1 |
| 128 | 3.13 | 7.0 | 0.161 | 0.1819 | 0.1 |
| 129 | 3.14 | 7.0 | 0.158 | 0.1787 | 0.1 |
| 130 | 3.17 | 7.0 | 0.197 | 0.1804 | 0.1 |
| 131 | 3.19 | 7.0 | 0.176 | 0.1738 | 0.1 |
| 132 | 3.24 | 7.0 | 0.120 | 0.1926 | 0.0 |
| 133 | 3.30 | 7.0 | 0.080 | 0.2639 | 0.0 |
| 134 | 3.32 | 7.0 | 0.088 | 0.2491 | 0.0 |
| 135 | 3.34 | 7.0 | 0.065 | 0.2486 | 0.0 |
| 136 | 3.37 | 7.0 | 0.073 | 0.2362 | 0.0 |
| 137 | 3.39 | 7.0 | 0.061 | 0.2009 | 0.0 |
| 138 | 3.43 | 7.0 | 0.078 | 0.2331 | 0.0 |
| 139 | 3.46 | 6.9 | 0.080 | 0.2077 | 0.0 |
| 140 | 3.48 | 6.9 | 0.076 | 0.2540 | 0.0 |
| 141 | 3.51 | 6.9 | 0.088 | 0.3059 | 0.0 |
| 142 | 3.53 | 6.9 | 0.061 | 0.2528 | 0.0 |
| 143 | 3.59 | 6.9 | 0.048 | 0.3518 | 0.0 |
| 144 | 3.63 | 6.9 | 0.045 | 0.2673 | 0.0 |
| 145 | 3.65 | 6.9 | 0.040 | 0.2332 | 0.0 |
| 146 | 3.70 | 6.9 | 0.065 | 0.2653 | 0.0 |
| 147 | 4.15 | 6.9 | 0.048 | 0.4281 | 0.0 |
| 148 | 4.29 | 6.9 | 0.014 | 0.3366 | 0.0 |
| 149 | 4.35 | 6.8 | 0.051 | 0.4633 | 0.0 |
| 150 | 4.43 | 6.8 | 0.055 | 0.7762 | 0.0 |
| 151 | 4.52 | 6.8 | 0.060 | 0.4249 | 0.0 |
| 152 | 4.56 | 6.8 | 0.033 | 0.4488 | 0.0 |
| 153 | 4.74 | 6.8 | 0.019 | 0.4506 | 0.0 |
| 154 | 4.98 | 6.8 | 0.070 | 0.5149 | 0.0 |
| 155 | 5.06 | 6.7 | 0.023 | 0.3952 | 0.0 |
| 156 | 5.23 | 6.7 | 0.023 | 0.3212 | 0.0 |
| 157 | 5.53 | 6.7 | 0.109 | 0.4194 | 0.0 |
| 158 | 5.60 | 6.7 | 0.036 | 0.5042 | 0.0 |
| 159 | 5.67 | 6.7 | 0.140 | 0.5342 | 0.0 |
| 160 | 5.87 | 6.6 | 0.037 | 0.6312 | 0.0 |
| 161 | 6.01 | 6.6 | 0.021 | 0.3503 | 0.0 |
| 162 | 6.04 | 6.6 | 0.033 | 0.2675 | 0.0 |
| 163 | 6.11 | 6.6 | 0.053 | 0.2532 | 0.0 |
| 164 | 6.16 | 6.6 | 0.021 | 0.4187 | 0.0 |
| 165 | 6.23 | 6.6 | 0.032 | 0.3949 | 0.0 |
| 166 | 6.36 | 6.5 | 0.038 | 0.5030 | 0.0 |
| 167 | 6.39 | 6.5 | 0.041 | 0.4542 | 0.0 |
| 168 | 6.56 | 6.5 | 0.029 | 0.3866 | 0.0 |
| 169 | 6.65 | 6.5 | 0.051 | 0.5708 | 0.0 |
| 170 | 6.70 | 6.5 | 0.058 | 0.4035 | 0.0 |
| 171 | 7.27 | 6.4 | 0.028 | 0.4304 | 0.0 |
| 172 | 7.48 | 6.3 | 0.032 | 0.4369 | 0.0 |
| 173 | 7.59 | 6.3 | 0.068 | 0.6704 | 0.0 |
| 174 | 7.66 | 6.3 | 0.087 | 0.4397 | 0.0 |
| 175 | 7.70 | 6.3 | 0.048 | 0.3735 | 0.0 |
| 176 | 7.73 | 6.3 | 0.038 | 0.3929 | 0.0 |
| 177 | 8.08 | 6.2 | 0.025 | 0.8552 | 0.0 |
| 178 | 9.25 | 6.0 | 0.014 | 0.4499 | 0.0 |
| 179 | 9.29 | 5.9 | 0.019 | 0.1782 | 0.0 |
| 180 | 9.90 | 5.8 | 0.035 | 0.1963 | 0.0 |

The heat capacity comes to 1.25 MJ/(m³ K), and the last column to 0.0381 W/(m K). The mean mode moves at 0.17 km/s and has a width of 0.22 THz, against a mean spacing between branches of 9.92/180 = 0.055 THz. Weighted by the particle conductivity, the median speed is 0.79 km/s, the median lifetime 1.5 ps and the median mean free path 1.0 nm.

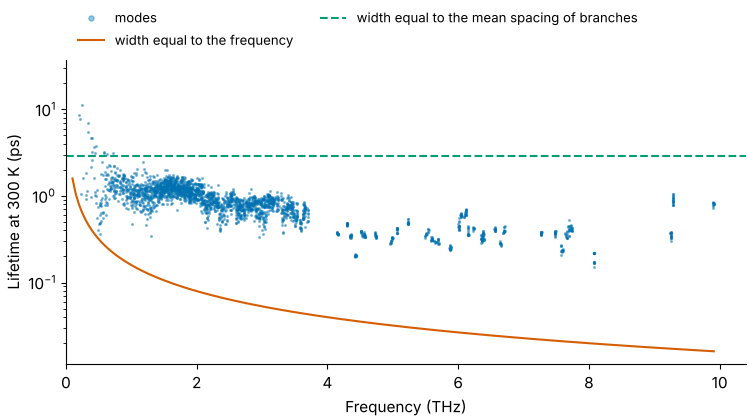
The lifetimes at 300 K of 2,500 modes of S26, picked at random from the mesh's distinct wave vectors. Modes below the dashed line overlap their neighbours, as do some above it where branches crowd. Below the solid line a mode would hardly oscillate, and none of those drawn lies there.

#### The conductivity

Conductivities are in W/(m K). x, y and z are the Cartesian axes in which the conventional cell's unit vectors are a = (1.000, 0.007, −0.001), b = (−0.318, −0.948, 0.003), c = (−0.001, −0.001, −1.000).

| T (K) | xx | yy | zz | yz | xz | xy | Mean as particles | Mean between branches | Mean in total | Width ÷ frequency, capped at 100%, mean by heat capacity |
| --- | --- | --- | --- | --- | --- | --- | --- | --- | --- | --- |
| 50 | 0.479 | 0.440 | 0.225 | 0.005 | −0.010 | 0.017 | 0.228 | 0.153 | 0.381 | 1.6% |
| 100 | 0.404 | 0.380 | 0.173 | 0.003 | −0.006 | 0.014 | 0.114 | 0.205 | 0.319 | 3.2% |
| 150 | 0.368 | 0.349 | 0.160 | 0.002 | −0.005 | 0.014 | 0.076 | 0.216 | 0.292 | 4.7% |
| 200 | 0.345 | 0.329 | 0.155 | 0.002 | −0.004 | 0.015 | 0.057 | 0.219 | 0.276 | 6.3% |
| 300 | 0.315 | 0.302 | 0.152 | 0.001 | −0.004 | 0.016 | 0.038 | 0.218 | 0.256 | 9.4% |
| 400 | 0.296 | 0.285 | 0.151 | 0.001 | −0.003 | 0.018 | 0.029 | 0.215 | 0.244 | 12.5% |
| 500 | 0.283 | 0.272 | 0.150 | 0.001 | −0.003 | 0.019 | 0.023 | 0.212 | 0.235 | 15.5% |
| 600 | 0.272 | 0.263 | 0.150 | 0.001 | −0.003 | 0.020 | 0.019 | 0.209 | 0.228 | 18.6% |
| 750 | 0.261 | 0.251 | 0.150 | 0.001 | −0.003 | 0.021 | 0.015 | 0.206 | 0.221 | 23.0% |
| 900 | 0.252 | 0.243 | 0.150 | 0.001 | −0.003 | 0.022 | 0.013 | 0.202 | 0.215 | 27.4% |

At 300 K the principal values are 0.152, 0.291 and 0.326, and the terms between branches give 85% of the mean. From 300 to 600 K the mean goes as T to the power −0.17, where particles with a classical heat capacity would give −1. The value at 50 K hangs on few modes, and is the least sure.

With the heat capacity C, the mean conductivity gives the diffusivity κ/C, which sets how fast a change of temperature spreads, and the effusivity √(κC), which sets how much heat a surface takes up.

| T (K) | κ (W/(m K)) | C (MJ/(m³ K)) | Diffusivity (mm²/s) | Effusivity (W √s/(m² K)) |
| --- | --- | --- | --- | --- |
| 100 | 0.319 | 1.07 | 0.297 | 580 |
| 300 | 0.256 | 1.25 | 0.205 | 570 |
| 600 | 0.228 | 1.27 | 0.179 | 540 |

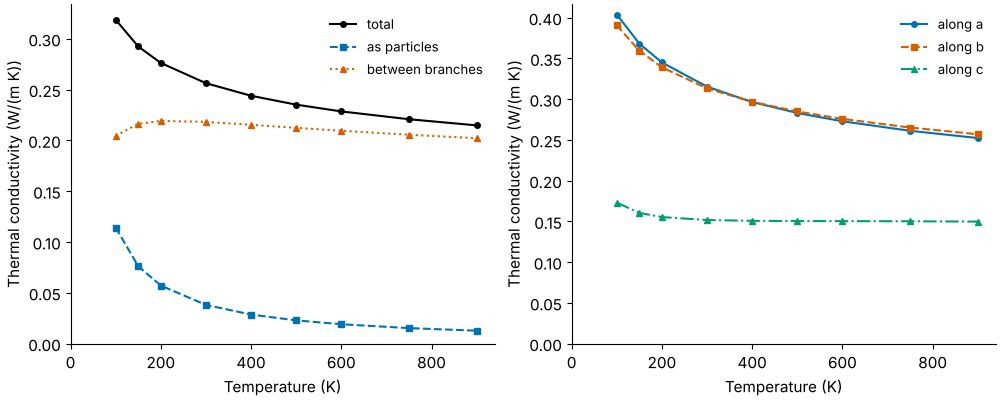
The lattice's thermal conductivity of S26, from the first run (on a mesh, with Lorentzian lines), as the mean over directions with its two parts (left), and in total along the conventional cell's axes (right).

#### Which phonons carry it

| Frequency (THz) | Particle conductivity at 300 K (mW/(m K)) |
| --- | --- |
| 0.00 to 0.50 | 15.9 |
| 0.50 to 0.99 | 6.9 |
| 0.99 to 1.49 | 5.8 |
| 1.49 to 1.98 | 3.0 |
| 1.98 to 2.48 | 3.8 |
| 2.48 to 2.98 | 1.6 |
| 2.98 to 3.47 | 1.0 |
| 3.47 to 3.97 | 0.0 |
| 3.97 to 4.46 | 0.0 |
| 4.46 to 4.96 | 0.0 |
| 4.96 to 5.45 | 0.0 |
| 5.45 to 5.95 | 0.0 |
| 5.95 to 6.45 | 0.0 |
| 6.45 to 6.94 | 0.0 |
| 6.94 to 7.44 | 0.0 |
| 7.44 to 7.93 | 0.0 |
| 7.93 to 8.43 | 0.0 |
| 8.43 to 8.93 | 0.0 |
| 8.93 to 9.42 | 0.0 |
| 9.42 to 9.92 | 0.0 |

| Mean free path up to (nm) | Share of the particle conductivity |
| --- | --- |
| 0.060 | 0.6% |
| 0.12 | 2.5% |
| 0.24 | 10.5% |
| 0.48 | 29.7% |
| 0.96 | 48.8% |
| 1.9 | 61.2% |
| 3.9 | 70.8% |
| 7.7 | 79.7% |
| 15 | 91.5% |

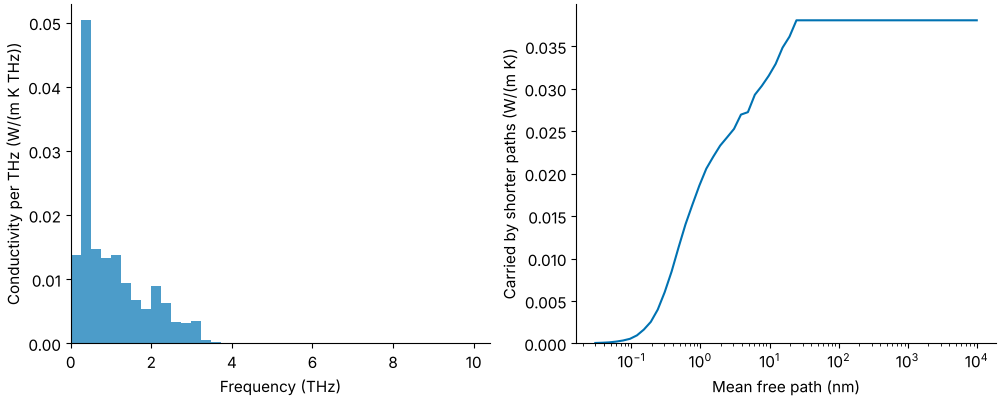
Which phonons of S26 carry the particle part of the conductivity at 300 K, by frequency (left) and accumulated over mean free path (right). Half of it comes from under 0.7 THz, and half from paths shorter than 1.0 nm.

Walls a distance L apart add a rate of about v/L to each mode. This is the mean conductivity with them, taking the terms between branches as unchanged, beside that of an isotopically pure crystal.

| T (K) | Large crystal | L = 10 nm | L = 30 nm | L = 100 nm | L = 1,000 nm | No isotopes |
| --- | --- | --- | --- | --- | --- | --- |
| 100 | 0.319 | 0.277 | 0.294 | 0.307 | 0.317 | 0.319 |
| 300 | 0.256 | 0.248 | 0.252 | 0.255 | 0.256 | 0.256 |
| 600 | 0.228 | 0.226 | 0.227 | 0.228 | 0.228 | 0.228 |

#### Convergence

At 300 K, as means over directions in W/(m K):

| Run | Wave vectors | Range of the constants (Å) | As particles | Between branches | Total |
| --- | --- | --- | --- | --- | --- |
| Main | 72 | 6.96 | 0.038 | 0.218 | 0.256 |
| Coarser mesh | 24 | 6.96 | 0.031 | 0.221 | 0.252 |
| Coarser mesh and shorter range | 24 | 5.70 | 0.042 | 0.223 | 0.265 |

The runs' differences give an error bar on the mean at 300 K. Where the finer mesh gives more, what a mesh misses is taken to go as its spacing.

| Source | Arithmetic | Change (W/(m K)) |
| --- | --- | --- |
| Mesh, carried on to an endless one | (0.256 − 0.252)/(∛(72/24) − 1) | 0.009 |
| Range of the constants | 0.265 − 0.252 | 0.013 |

The root of the sum of their squares is 0.016 W/(m K).

A finite mesh misses the longest sound waves, and relaxation times treat collisions that keep the crystal momentum as if they resisted the flow. Both tend to make the value too low, and leaving out four-phonon scattering and defects makes it too high.

### The polymorph's values

At 300 K the mean is 0.256 ± 0.016 W/(m K). That bar is the mean's alone, and covers the mesh and the range of the third-order constants, but those constants weren't tested against DFT for S26. It doesn't cover the harmonic supercell's size, four-phonon scattering, the shift of frequencies with temperature or defects, which may matter more.

At 300 K S26 conducts 0.315, 0.313 and 0.152 W/(m K) along its conventional axes a, b and c. Half of its particle part comes from mean free paths under 1.0 nm, and grains of 30 nm would bring the mean down to 0.252 W/(m K).

In S26 the modes' widths at 300 K average 9% of their frequencies, counting none as over 100%, and modes wider than their frequency hold 0.0% of the heat capacity. The theory takes the widths to be small, so the value is far rougher than its bar. For these phonons DFT's structure of S26 was relaxed afresh in PET-MAD, which changed it by −2.1% in volume and up to 0.83 Å in an atom's place. The phonons are those of the result, which can differ from the search's structure too. The potential has no spins, so magnetic order, its heat capacity and its coupling to the lattice are left out. In S26 43% of the rms force at 300 K isn't harmonic, so its values at that temperature and above are rough. No separate long-range electric term is added to the phonons, so the splitting of longitudinal from transverse optical modes is missing at Γ and rough near it. The values are for a perfect crystal, and assume that the phase survives at each temperature.

The terms between branches here have Lorentzian lines, which overstate the pairs of modes that lie far apart in frequency. A rough test took the modes as damped oscillators instead, with 16 wave vectors, a small supercell and the widths found before. At 300 K it lowers the mean conductivity of S26 by 5%, or 6% in the worst direction. So the values with Lorentzians are probably too high by about that much, which their bars don't cover.

Further known sources of error: the Lorentzian lines, which overstate the terms between branches.

## Powder patterns and thermal motion of polymorph S26

DFT here is VASP in r²SCAN+rVV10.

The potential here is PET-MAD (pet-mad-s v1.6.0), an open one that learned r²SCAN and covers these elements. It has no spin–orbit coupling, and no bar covers that. Po is given a mass of 208.98, and the heat and damage of radioactive decay are left out.

A powder pattern is how a laboratory would recognise the phase. The lines' places follow from the cell by Bragg's law, λ = 2d sin θ, and their strengths from the structure factor F = Σ f·exp(−2π² g·U·g)·exp(2πi g·r), summed over the atoms. Here g is the reciprocal vector of length 1/d, r an atom's place, U its tensor of mean square displacements, and f its scattering strength. For X-rays f starts at the atomic number and falls with sin θ/λ, and for neutrons it's a fixed length, which doesn't grow with the atomic number. Both come from standard tables for neutral, natural atoms. The wavelength is set to λ = 1.5406 Å (copper Kα₁) throughout.

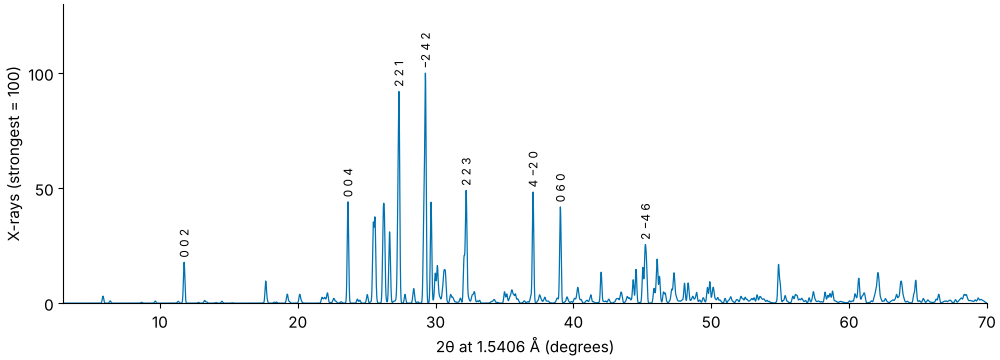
The calculated powder pattern of S26, for X-rays. Lines are given a full width of 0.12°, and some strong peaks are labelled, in the conventional cell of S26, by the reflection that adds the most at their top.

### Polymorph S26

DFT's static cell, in P1, has a = 9.618, b = 14.610 and c = 14.916 Å, with α = 90.0°, β = 90.3° and γ = 109.2°. The thermal strain comes from PET-MAD's phonons in twelve strained cells. To first order it is the elastic compliance times Σ E·γ/V, where E is a mode's energy with its zero-point part, γ its Grüneisen tensor and V the volume. At 300 K that gives 0.76%, 0.21% and 0.84% along a, b and c. The cell then has a = 9.692, b = 14.641 and c = 15.041 Å, with α = 90.1°, β = 90.3° and γ = 109.2°, which is 1.8% larger in volume. The fractional coordinates are left as DFT's.

#### Thermal motion

An atom of mass m has U = Σ E·e·e*/(m·ω²), averaged over the mesh's wave vectors and summed over the branches, where E is a mode's energy with its zero-point part and e the atom's part of its eigenvector. These come from PET-MAD's harmonic phonons, on a mesh of 8×6×6. A finite mesh misses a little of the longest waves' motion. At 300 K the distinct sites have the following, in Å², with B = 8π²U for the mean.

| Element and Wyckoff letter | x | y | z | Least U | Middle | Greatest | Mean U | B |
| --- | --- | --- | --- | --- | --- | --- | --- | --- |
| V a | 0.4745 | 0.9951 | 0.5913 | 0.0141 | 0.0173 | 0.0351 | 0.0221 | 1.75 |
| V a | 0.5607 | 0.8181 | 0.5809 | 0.0105 | 0.0149 | 0.0230 | 0.0161 | 1.27 |
| V a | 0.2898 | 0.0234 | 0.4239 | 0.0112 | 0.0147 | 0.0283 | 0.0181 | 1.43 |
| V a | 0.9972 | 0.6281 | 0.4190 | 0.0111 | 0.0176 | 0.0214 | 0.0167 | 1.32 |
| V a | 0.9807 | 0.4908 | 0.5944 | 0.0136 | 0.0138 | 0.0321 | 0.0198 | 1.57 |
| V a | 0.8265 | 0.8191 | 0.5796 | 0.0103 | 0.0202 | 0.0220 | 0.0175 | 1.38 |
| V a | 0.6023 | 0.7373 | 0.4306 | 0.0117 | 0.0197 | 0.0209 | 0.0174 | 1.38 |
| V a | 0.4208 | 0.2811 | 0.4226 | 0.0137 | 0.0172 | 0.0251 | 0.0187 | 1.48 |
| V a | 0.3043 | 0.1669 | 0.6058 | 0.0110 | 0.0161 | 0.0244 | 0.0171 | 1.35 |
| V a | 0.6326 | 0.3184 | 0.5973 | 0.0166 | 0.0187 | 0.0769 | 0.0374 | 2.95 |
| V a | 0.9526 | 0.3703 | 0.4164 | 0.0143 | 0.0179 | 0.0270 | 0.0197 | 1.56 |
| V a | 0.7185 | 0.9230 | 0.4151 | 0.0122 | 0.0155 | 0.0291 | 0.0189 | 1.49 |
| Sr a | 0.7434 | 0.9939 | 0.8128 | 0.0168 | 0.0187 | 0.0211 | 0.0189 | 1.49 |
| Sr a | 0.2272 | 0.9890 | 0.8192 | 0.0151 | 0.0185 | 0.0190 | 0.0176 | 1.39 |
| Sr a | 0.8899 | 0.8240 | 0.1760 | 0.0145 | 0.0184 | 0.0214 | 0.0181 | 1.43 |
| Sr a | 0.0845 | 0.1565 | 0.1903 | 0.0170 | 0.0184 | 0.0206 | 0.0187 | 1.47 |
| Sr a | 0.0535 | 0.6547 | 0.8153 | 0.0157 | 0.0188 | 0.0263 | 0.0203 | 1.60 |
| Sr a | 0.5576 | 0.6598 | 0.8118 | 0.0165 | 0.0201 | 0.0355 | 0.0240 | 1.90 |
| Sr a | 0.2265 | 0.4944 | 0.1962 | 0.0152 | 0.0194 | 0.0268 | 0.0205 | 1.62 |
| Sr a | 0.4109 | 0.8249 | 0.1886 | 0.0166 | 0.0183 | 0.0189 | 0.0179 | 1.42 |
| Sr a | 0.3953 | 0.3316 | 0.8130 | 0.0171 | 0.0188 | 0.0315 | 0.0225 | 1.78 |
| Sr a | 0.9183 | 0.3254 | 0.8124 | 0.0164 | 0.0235 | 0.0257 | 0.0219 | 1.73 |
| Sr a | 0.5592 | 0.1569 | 0.1849 | 0.0164 | 0.0171 | 0.0185 | 0.0173 | 1.37 |
| Sr a | 0.7415 | 0.4930 | 0.1909 | 0.0152 | 0.0195 | 0.0229 | 0.0192 | 1.52 |
| Po a | 0.4843 | 0.9943 | 0.9929 | 0.0148 | 0.0164 | 0.0300 | 0.0204 | 1.61 |
| Po a | 0.3189 | 0.1599 | 0.9983 | 0.0144 | 0.0165 | 0.0222 | 0.0177 | 1.40 |
| Po a | 0.9099 | 0.8177 | 0.4020 | 0.0125 | 0.0166 | 0.0358 | 0.0216 | 1.71 |
| Po a | 0.1308 | 0.1547 | 0.4372 | 0.0137 | 0.0178 | 0.0227 | 0.0181 | 1.43 |
| Po a | 0.0352 | 0.6984 | 0.5878 | 0.0162 | 0.0174 | 0.0276 | 0.0204 | 1.61 |
| Po a | 0.1677 | 0.9639 | 0.5923 | 0.0138 | 0.0152 | 0.0207 | 0.0166 | 1.31 |
| Po a | 0.0925 | 0.1603 | 0.7466 | 0.0146 | 0.0168 | 0.0341 | 0.0218 | 1.72 |
| Po a | 0.8897 | 0.8218 | 0.7699 | 0.0103 | 0.0142 | 0.0157 | 0.0134 | 1.06 |
| Po a | 0.2359 | 0.9829 | 0.2424 | 0.0128 | 0.0155 | 0.0158 | 0.0147 | 1.16 |
| Po a | 0.7429 | 0.0008 | 0.2492 | 0.0115 | 0.0156 | 0.0189 | 0.0153 | 1.21 |
| Po a | 0.1560 | 0.8209 | 0.9995 | 0.0144 | 0.0160 | 0.0252 | 0.0185 | 1.46 |
| Po a | 0.9894 | 0.9993 | 0.9979 | 0.0141 | 0.0157 | 0.0201 | 0.0166 | 1.31 |
| Po a | 0.8120 | 0.6515 | 0.9948 | 0.0154 | 0.0168 | 0.0233 | 0.0185 | 1.46 |
| Po a | 0.6434 | 0.8327 | 0.0000 | 0.0137 | 0.0155 | 0.0255 | 0.0183 | 1.44 |
| Po a | 0.1971 | 0.5268 | 0.4536 | 0.0159 | 0.0164 | 0.0320 | 0.0214 | 1.69 |
| Po a | 0.4051 | 0.8497 | 0.4350 | 0.0126 | 0.0167 | 0.0244 | 0.0179 | 1.41 |
| Po a | 0.3752 | 0.3651 | 0.5785 | 0.0151 | 0.0185 | 0.0228 | 0.0188 | 1.49 |
| Po a | 0.5859 | 0.6406 | 0.5855 | 0.0178 | 0.0184 | 0.0254 | 0.0205 | 1.62 |
| Po a | 0.4088 | 0.8345 | 0.7344 | 0.0125 | 0.0191 | 0.0215 | 0.0177 | 1.40 |
| Po a | 0.2158 | 0.5054 | 0.7371 | 0.0143 | 0.0160 | 0.0220 | 0.0174 | 1.38 |
| Po a | 0.5633 | 0.6556 | 0.2600 | 0.0119 | 0.0176 | 0.0185 | 0.0160 | 1.26 |
| Po a | 0.0684 | 0.6652 | 0.2400 | 0.0118 | 0.0165 | 0.0175 | 0.0153 | 1.21 |
| Po a | 0.4800 | 0.4952 | 0.9985 | 0.0160 | 0.0199 | 0.0223 | 0.0194 | 1.53 |
| Po a | 0.3137 | 0.6609 | 0.0006 | 0.0157 | 0.0168 | 0.0331 | 0.0219 | 1.73 |
| Po a | 0.1566 | 0.3333 | 0.9993 | 0.0160 | 0.0177 | 0.0239 | 0.0192 | 1.51 |
| Po a | 0.9819 | 0.4872 | 0.0027 | 0.0152 | 0.0171 | 0.0313 | 0.0212 | 1.67 |
| Po a | 0.5758 | 0.1540 | 0.4537 | 0.0131 | 0.0144 | 0.0322 | 0.0199 | 1.57 |
| Po a | 0.7490 | 0.4667 | 0.4484 | 0.0187 | 0.0198 | 0.0291 | 0.0226 | 1.78 |
| Po a | 0.7813 | 0.0009 | 0.5811 | 0.0155 | 0.0187 | 0.0198 | 0.0180 | 1.42 |
| Po a | 0.9204 | 0.2908 | 0.5853 | 0.0130 | 0.0184 | 0.0212 | 0.0175 | 1.38 |
| Po a | 0.7436 | 0.4734 | 0.7327 | 0.0152 | 0.0180 | 0.0214 | 0.0182 | 1.44 |
| Po a | 0.5438 | 0.1559 | 0.7231 | 0.0136 | 0.0159 | 0.0175 | 0.0157 | 1.24 |
| Po a | 0.9004 | 0.3130 | 0.2424 | 0.0144 | 0.0154 | 0.0215 | 0.0171 | 1.35 |
| Po a | 0.4080 | 0.3310 | 0.2446 | 0.0131 | 0.0185 | 0.0229 | 0.0182 | 1.44 |
| Po a | 0.8210 | 0.1602 | 0.9993 | 0.0154 | 0.0176 | 0.0300 | 0.0210 | 1.66 |
| Po a | 0.6459 | 0.3187 | 0.9941 | 0.0154 | 0.0181 | 0.0305 | 0.0213 | 1.68 |

| T (K) | Mean U of V | Mean U of Sr | Mean U of Po |
| --- | --- | --- | --- |
| 0 | 0.0026 | 0.0025 | 0.0016 |
| 100 | 0.0073 | 0.0070 | 0.0064 |
| 200 | 0.0135 | 0.0133 | 0.0124 |
| 300 | 0.0200 | 0.0197 | 0.0186 |
| 400 | 0.0265 | 0.0262 | 0.0247 |
| 600 | 0.0396 | 0.0392 | 0.0370 |
| 900 | 0.0592 | 0.0588 | 0.0555 |

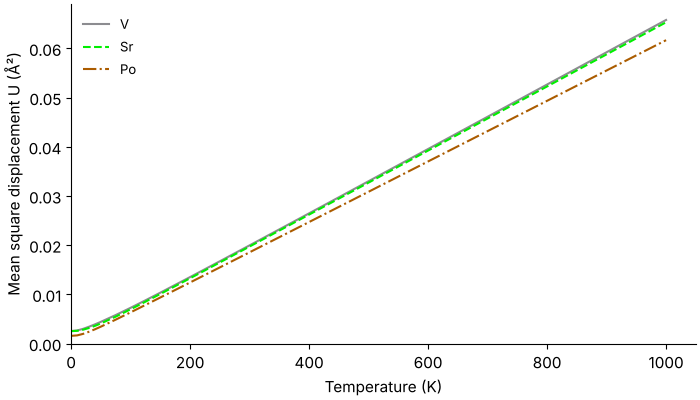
The harmonic mean square displacement along one direction in S26, averaged over directions and over each element's atoms. What remains at 0 K is zero-point motion.

#### The strongest X-ray line, worked through

For 4 −2 0, d = 2.4229 Å, so 2θ = 37.07° and sin θ/λ = 0.2064 per Å. Each element's sum is over its atoms in the calculated cell of 60, and holds their phases and thermal factors.

| Element | f (electrons) | Sum, real part | Imaginary part |
| --- | --- | --- | --- |
| V | 16.81 | 5.686 | −2.900 |
| Sr | 29.73 | 10.293 | −3.226 |
| Po | 70.31 | 26.822 | −7.858 |

Adding f times each sum gives |F| = 2391.3 electrons. The line's strength is |F|² times the number of equivalent reflections, 2, times the Lorentz and polarisation factor (1 + cos²2θ)/(sin²θ·cos θ) = 17.1.

#### Lines

From 2θ = 3.1° to 70°, 355 distinct reflections reach 1% of the strongest for X-rays. These are the 150 strongest. Reflections that overlap are listed apart.

| h k l | d (Å) | 2θ (°) | Equivalents | X-ray F (electrons) | X-ray strength (strongest = 100) |
| --- | --- | --- | --- | --- | --- |
| 0 0 1 | 15.0405 | 5.87 | 2 | 90.2 | 6.3 |
| 0 0 2 | 7.5203 | 11.76 | 2 | 438.8 | 37.0 |
| 0 0 3 | 5.0135 | 17.68 | 2 | 470.0 | 18.5 |
| 2 −1 1 | 4.6057 | 19.26 | 2 | 303.2 | 6.5 |
| 0 3 −1 | 4.4106 | 20.12 | 2 | 216.2 | 3.0 |
| 0 3 1 | 4.4022 | 20.16 | 2 | 252.0 | 4.1 |
| −2 1 2 | 4.0826 | 21.75 | 2 | 297.3 | 4.8 |
| −1 2 3 | 4.0098 | 22.15 | 2 | 264.4 | 3.7 |
| 1 −2 3 | 4.0063 | 22.17 | 2 | 290.4 | 4.4 |
| 0 0 4 | 3.7601 | 23.64 | 2 | 1414.0 | 91.7 |
| 1 −4 0 | 3.6554 | 24.33 | 2 | 273.0 | 3.2 |
| −1 4 1 | 3.5509 | 25.06 | 2 | 309.5 | 3.9 |
| −2 1 3 | 3.4929 | 25.48 | 2 | 1299.2 | 66.1 |
| −1 1 4 | 3.4817 | 25.56 | 2 | 435.2 | 7.4 |
| 2 −1 3 | 3.4757 | 25.61 | 2 | 1288.4 | 64.4 |
| 1 −3 3 | 3.4677 | 25.67 | 2 | 282.1 | 3.1 |
| 0 3 −3 | 3.3987 | 26.20 | 2 | 1349.0 | 67.2 |
| 0 3 3 | 3.3871 | 26.29 | 2 | 1346.0 | 66.4 |
| 2 2 0 | 3.3430 | 26.64 | 2 | 1121.9 | 44.9 |
| 2 −4 0 | 3.3360 | 26.70 | 2 | 911.4 | 29.5 |
| 2 2 −1 | 3.2674 | 27.27 | 2 | 1366.7 | 63.4 |
| 2 2 1 | 3.2593 | 27.34 | 2 | 1482.0 | 74.1 |
| −2 4 1 | 3.2575 | 27.36 | 2 | 1160.6 | 45.4 |
| 2 −4 1 | 3.2562 | 27.37 | 2 | 1277.2 | 55.0 |
| 3 −2 0 | 3.2080 | 27.79 | 2 | 455.4 | 6.8 |
| −3 2 1 | 3.1403 | 28.40 | 2 | 442.6 | 6.1 |
| 3 −2 1 | 3.1345 | 28.45 | 2 | 387.7 | 4.7 |
| 2 2 −2 | 3.0614 | 29.15 | 2 | 1537.7 | 69.7 |
| −2 4 2 | 3.0505 | 29.25 | 2 | 1596.1 | 74.5 |
| 2 −4 2 | 3.0484 | 29.27 | 2 | 1530.2 | 68.3 |
| 2 2 2 | 3.0481 | 29.28 | 2 | 1411.3 | 58.1 |
| 3 −3 0 | 3.0467 | 29.29 | 2 | 448.9 | 5.9 |
| 0 0 5 | 3.0081 | 29.67 | 2 | 1793.8 | 91.2 |
| −2 1 4 | 2.9778 | 29.98 | 2 | 962.8 | 25.7 |
| 2 −1 4 | 2.9636 | 30.13 | 2 | 1064.7 | 31.1 |
| −3 2 2 | 2.9555 | 30.22 | 2 | 331.3 | 3.0 |
| 1 4 0 | 2.9305 | 30.48 | 2 | 350.4 | 3.3 |
| 1 −5 0 | 2.9270 | 30.52 | 2 | 513.9 | 7.1 |
| 0 3 −4 | 2.9183 | 30.61 | 2 | 954.6 | 24.2 |
| 0 3 4 | 2.9086 | 30.71 | 2 | 969.4 | 24.7 |
| 1 −5 1 | 2.8740 | 31.09 | 2 | 340.8 | 3.0 |
| −1 5 1 | 2.8721 | 31.11 | 2 | 344.3 | 3.0 |
| 2 −5 0 | 2.8112 | 31.81 | 2 | 424.0 | 4.4 |
| 2 2 −3 | 2.7889 | 32.07 | 2 | 1227.1 | 36.1 |
| 3 −4 0 | 2.7870 | 32.09 | 2 | 369.5 | 3.3 |
| −2 4 3 | 2.7785 | 32.19 | 2 | 1192.2 | 33.8 |
| 2 −4 3 | 2.7762 | 32.22 | 2 | 1225.7 | 35.7 |
| 2 2 3 | 2.7738 | 32.25 | 2 | 1330.2 | 42.0 |
| 1 4 −2 | 2.7349 | 32.72 | 2 | 391.4 | 3.5 |
| −1 5 2 | 2.7260 | 32.83 | 2 | 395.3 | 3.6 |
| −2 1 5 | 2.5614 | 35.00 | 2 | 713.5 | 10.1 |
| 2 −1 5 | 2.5501 | 35.16 | 2 | 627.6 | 7.7 |
| 1 4 −3 | 2.5352 | 35.38 | 2 | 470.6 | 4.3 |
| 1 −5 3 | 2.5297 | 35.46 | 2 | 415.3 | 3.3 |
| 1 4 3 | 2.5248 | 35.53 | 2 | 425.8 | 3.5 |
| 0 3 −5 | 2.5229 | 35.55 | 2 | 523.5 | 5.3 |
| 0 3 5 | 2.5151 | 35.67 | 2 | 573.7 | 6.3 |
| 0 0 6 | 2.5068 | 35.79 | 2 | 486.2 | 4.5 |
| 4 −2 0 | 2.4229 | 37.07 | 2 | 2391.3 | 100.0 |
| −4 2 1 | 2.3939 | 37.54 | 2 | 567.9 | 5.5 |
| 3 −5 2 | 2.3697 | 37.94 | 2 | 433.4 | 3.1 |
| 0 6 0 | 2.3043 | 39.06 | 2 | 2328.0 | 84.5 |
| −3 5 3 | 2.2375 | 40.27 | 2 | 640.4 | 6.0 |
| 3 −5 3 | 2.2345 | 40.33 | 2 | 485.9 | 3.4 |
| −4 2 3 | 2.1857 | 41.27 | 2 | 552.4 | 4.2 |
| 0 0 7 | 2.1486 | 42.02 | 2 | 1428.5 | 27.0 |
| −3 5 4 | 2.0824 | 43.42 | 2 | 704.4 | 6.1 |
| 3 −5 4 | 2.0792 | 43.49 | 2 | 561.1 | 3.9 |
| −4 2 4 | 2.0413 | 44.34 | 2 | 1119.5 | 14.7 |
| 3 3 −3 | 2.0409 | 44.35 | 2 | 503.9 | 3.0 |
| 3 −6 3 | 2.0323 | 44.55 | 2 | 533.1 | 3.3 |
| 4 −2 4 | 2.0321 | 44.55 | 2 | 1391.3 | 22.5 |
| 2 2 −6 | 2.0112 | 45.04 | 2 | 1657.5 | 31.1 |
| −2 4 6 | 2.0049 | 45.19 | 2 | 1482.0 | 24.7 |
| 2 −4 6 | 2.0031 | 45.23 | 2 | 1486.0 | 24.8 |
| 2 2 6 | 1.9999 | 45.31 | 2 | 1603.7 | 28.8 |
| 4 1 −3 | 1.9775 | 45.85 | 2 | 1059.0 | 12.2 |
| −4 5 3 | 1.9723 | 45.98 | 2 | 767.4 | 6.4 |
| 4 1 3 | 1.9690 | 46.06 | 2 | 1039.3 | 11.6 |
| 4 −5 3 | 1.9684 | 46.08 | 2 | 712.1 | 5.5 |
| −2 1 7 | 1.9678 | 46.09 | 2 | 763.2 | 6.3 |
| 0 6 −4 | 1.9677 | 46.09 | 2 | 1210.6 | 15.8 |
| 0 6 4 | 1.9617 | 46.24 | 2 | 1229.7 | 16.1 |
| 2 −1 7 | 1.9606 | 46.27 | 2 | 829.0 | 7.3 |
| 0 3 −7 | 1.9499 | 46.54 | 2 | 922.8 | 9.0 |
| 0 3 7 | 1.9449 | 46.67 | 2 | 899.0 | 8.5 |
| 2 5 −3 | 1.9269 | 47.13 | 2 | 1044.3 | 11.2 |
| −3 5 5 | 1.9234 | 47.22 | 2 | 623.1 | 4.0 |
| 2 −7 3 | 1.9213 | 47.27 | 2 | 708.0 | 5.1 |
| −2 7 3 | 1.9200 | 47.31 | 2 | 760.0 | 5.9 |
| 2 5 3 | 1.9198 | 47.31 | 2 | 1017.9 | 10.5 |
| −4 2 5 | 1.8915 | 48.06 | 2 | 1325.3 | 17.2 |
| 4 −2 5 | 1.8824 | 48.31 | 2 | 1127.3 | 12.3 |
| 0 0 8 | 1.8801 | 48.37 | 2 | 855.2 | 7.0 |
| 4 1 −4 | 1.8689 | 48.68 | 2 | 661.2 | 4.2 |
| 4 1 4 | 1.8593 | 48.95 | 2 | 781.4 | 5.7 |
| 0 6 −5 | 1.8323 | 49.72 | 2 | 1191.7 | 12.9 |
| 0 6 5 | 1.8263 | 49.90 | 2 | 1164.9 | 12.2 |
| 2 5 −4 | 1.8259 | 49.91 | 2 | 793.3 | 5.7 |
| 2 5 4 | 1.8179 | 50.14 | 2 | 821.5 | 6.0 |
| −1 7 4 | 1.8161 | 50.19 | 2 | 690.3 | 4.2 |
| −5 3 4 | 1.7226 | 53.12 | 2 | 707.4 | 3.9 |
| 4 4 0 | 1.6715 | 54.88 | 2 | 1985.8 | 28.5 |
| 0 0 9 | 1.6712 | 54.89 | 2 | 731.8 | 3.9 |
| 4 −8 0 | 1.6680 | 55.01 | 2 | 1487.2 | 15.9 |
| −4 8 1 | 1.6580 | 55.37 | 2 | 753.1 | 4.0 |
| 2 2 −8 | 1.6428 | 55.92 | 2 | 793.2 | 4.4 |
| −2 4 8 | 1.6385 | 56.08 | 2 | 677.3 | 3.2 |
| 2 −4 8 | 1.6372 | 56.13 | 2 | 706.8 | 3.4 |
| 2 2 8 | 1.6346 | 56.23 | 2 | 884.8 | 5.4 |
| −4 2 7 | 1.6115 | 57.11 | 2 | 832.4 | 4.6 |
| 4 −2 7 | 1.6037 | 57.41 | 2 | 965.8 | 6.1 |
| −2 1 9 | 1.5823 | 58.27 | 2 | 976.1 | 6.0 |
| 2 −1 9 | 1.5775 | 58.46 | 2 | 976.7 | 6.0 |
| 0 6 −7 | 1.5741 | 58.59 | 2 | 879.5 | 4.8 |
| 0 3 −9 | 1.5728 | 58.65 | 2 | 862.5 | 4.6 |
| 0 3 9 | 1.5693 | 58.79 | 2 | 883.0 | 4.8 |
| 0 6 7 | 1.5688 | 58.81 | 2 | 869.3 | 4.7 |
| 4 4 −4 | 1.5307 | 60.43 | 2 | 1051.3 | 6.4 |
| −4 8 4 | 1.5252 | 60.67 | 2 | 992.0 | 5.7 |
| 4 −8 4 | 1.5242 | 60.71 | 2 | 1067.9 | 6.6 |
| 4 4 4 | 1.5240 | 60.72 | 2 | 1179.3 | 8.0 |
| 4 1 −7 | 1.5231 | 60.76 | 2 | 766.2 | 3.4 |
| −4 5 7 | 1.5193 | 60.93 | 2 | 731.0 | 3.1 |
| 6 0 1 | 1.5167 | 61.05 | 2 | 817.8 | 3.8 |
| 4 −5 7 | 1.5151 | 61.11 | 2 | 730.3 | 3.0 |
| 4 1 7 | 1.5140 | 61.16 | 2 | 787.9 | 3.5 |
| 6 0 −2 | 1.4966 | 61.96 | 2 | 1250.0 | 8.6 |
| −6 6 2 | 1.4941 | 62.07 | 2 | 1304.0 | 9.3 |
| 6 0 2 | 1.4932 | 62.11 | 2 | 1139.4 | 7.1 |
| 6 −6 2 | 1.4920 | 62.17 | 2 | 1279.2 | 8.9 |
| −4 2 8 | 1.4889 | 62.31 | 2 | 814.3 | 3.6 |
| 4 4 −5 | 1.4647 | 63.46 | 2 | 1054.8 | 5.8 |
| 6 0 −3 | 1.4617 | 63.61 | 2 | 843.8 | 3.7 |
| −4 8 5 | 1.4593 | 63.72 | 2 | 862.3 | 3.8 |
| −6 6 3 | 1.4590 | 63.74 | 2 | 802.3 | 3.3 |
| 4 −8 5 | 1.4582 | 63.78 | 2 | 762.3 | 3.0 |
| 4 4 5 | 1.4574 | 63.81 | 2 | 923.0 | 4.4 |
| 6 0 3 | 1.4570 | 63.84 | 2 | 879.5 | 4.0 |
| 2 8 −2 | 1.4395 | 64.70 | 2 | 1194.9 | 7.1 |
| 2 −10 2 | 1.4370 | 64.83 | 2 | 1286.3 | 8.2 |
| 2 8 2 | 1.4369 | 64.83 | 2 | 1159.3 | 6.7 |
| −2 10 2 | 1.4361 | 64.88 | 2 | 1167.4 | 6.8 |
| 2 8 −3 | 1.4082 | 66.32 | 2 | 831.9 | 3.3 |
| 2 8 3 | 1.4046 | 66.52 | 2 | 838.5 | 3.3 |
| −2 10 3 | 1.4042 | 66.54 | 2 | 822.2 | 3.2 |
| 2 2 −10 | 1.3746 | 68.16 | 2 | 873.5 | 3.4 |
| −2 4 10 | 1.3716 | 68.33 | 2 | 818.7 | 3.0 |
| 2 −4 10 | 1.3707 | 68.39 | 2 | 877.1 | 3.4 |
| 2 2 10 | 1.3686 | 68.50 | 2 | 900.1 | 3.6 |

### Limits

As a test, six supercells were drawn from the harmonic phonons' own distribution of displacements, with zero-point motion. This is the rms force that the harmonic constants miss in them, as a share of the whole, at the first of 100, 300 and 600 K where it passes 40%. A large share need not shift an element's mean frequency much.

| T (K) | All atoms of S26 | V | Sr | Po |
| --- | --- | --- | --- | --- |
| 300 | 43% | 55% | 31% | 34% |

Texture, absorption, anomalous scattering and diffuse scattering are left out. The peaks' angles have no error bar, since PET-MAD's relaxed structure is too far from DFT's for their lines to be compared. For these phonons DFT's structure of S26 was relaxed afresh in PET-MAD, which changed it by −2.1% in volume and up to 0.83 Å in an atom's place. Only the thermal motion and expansion come from the result, which can differ from the search's structure too. In S26 43% of the rms force at 300 K isn't harmonic, so its values at that temperature and above are rough. No separate long-range electric term is added to the phonons, so the splitting of longitudinal from transverse optical modes is missing at Γ and rough near it. No neutron scattering length is tabulated for Po in pymatgen, so there is no neutron pattern.

## Local structure and the atoms' vibrations of polymorph S26

The potential here is PET-MAD (pet-mad-s v1.6.0), an open one that learned r²SCAN and covers these elements. It has no spin–orbit coupling, and no bar covers that. Po is given a mass of 208.98, and the heat and damage of radioactive decay are left out.

Total scattering and X-ray absorption fine structure see distances between atoms, blurred by vibration. Neighbours tend to move together, so the blur is less than their separate motions would give. For two atoms joined by the unit vector d, the mean square relative displacement is σ² = d·U₁·d + d·U₂·d − 2⟨(d·u₁)(d·u₂)⟩, where U is an atom's own mean square displacement and the last term is summed over all the phonons with their phases.

### Polymorph S26

The phonons are PET-MAD's, from a supercell of 240 atoms and a mesh of 8×6×6 wave vectors. Distances are those of its static structure, with no thermal expansion.

#### Near contacts

Each row is a set of contacts that symmetry makes equal, in the first shell of its two elements. Two elements are listed if their shortest distance is within 1.25 times the larger of their nearest-neighbour distances. A shell ends at the widest gap in their distances that begins within 1.35 times the shortest. σ² is in Å². The last column is the share of the two atoms' separate motion at 300 K that their moving together removes.

| Pair | Length (Å) | In the primitive cell | σ² at 20 K | σ² at 100 K | σ² at 200 K | σ² at 300 K | σ² at 450 K | σ² at 600 K | Correlation |
| --- | --- | --- | --- | --- | --- | --- | --- | --- | --- |
| V–V | 2.245 | 1 | 0.0023 | 0.0028 | 0.0038 | 0.0051 | 0.0072 | 0.0094 | 88% |
| V–V | 2.263 | 1 | 0.0027 | 0.0035 | 0.0051 | 0.0071 | 0.0102 | 0.0134 | 80% |
| V–V | 2.346 | 1 | 0.0034 | 0.0047 | 0.0075 | 0.0106 | 0.0155 | 0.0204 | 71% |
| V–V | 2.375 | 1 | 0.0030 | 0.0040 | 0.0060 | 0.0085 | 0.0123 | 0.0162 | 72% |
| V–V | 2.379 | 1 | 0.0029 | 0.0035 | 0.0052 | 0.0072 | 0.0103 | 0.0136 | 76% |
| V–V | 2.443 | 1 | 0.0034 | 0.0044 | 0.0068 | 0.0095 | 0.0139 | 0.0183 | 73% |
| V–V | 2.503 | 1 | 0.0034 | 0.0047 | 0.0075 | 0.0107 | 0.0156 | 0.0206 | 57% |
| V–V | 2.604 | 1 | 0.0073 | 0.0173 | 0.0325 | 0.0481 | 0.0717 | 0.0954 | 10% |
| V–V | 2.628 | 1 | 0.0076 | 0.0185 | 0.0348 | 0.0516 | 0.0770 | 0.1025 | 1% |
| V–V | 2.700 | 1 | 0.0041 | 0.0071 | 0.0123 | 0.0178 | 0.0263 | 0.0349 | 39% |
| V–V | 2.746 | 1 | 0.0040 | 0.0069 | 0.0118 | 0.0171 | 0.0252 | 0.0334 | 43% |
| V–V | 2.776 | 1 | 0.0093 | 0.0272 | 0.0522 | 0.0776 | 0.1160 | 0.1544 | −11% |
| V–V | 2.928 | 1 | 0.0046 | 0.0083 | 0.0145 | 0.0211 | 0.0313 | 0.0415 | 48% |
| V–V | 2.974 | 1 | 0.0088 | 0.0269 | 0.0518 | 0.0770 | 0.1151 | 0.1532 | −9% |
| V–V | 2.986 | 1 | 0.0057 | 0.0112 | 0.0203 | 0.0298 | 0.0442 | 0.0588 | 39% |
| V–V | 2.997 | 1 | 0.0034 | 0.0049 | 0.0079 | 0.0113 | 0.0165 | 0.0218 | 55% |
| V–V | 3.009 | 1 | 0.0036 | 0.0055 | 0.0091 | 0.0130 | 0.0191 | 0.0253 | 55% |
| Sr–V | 4.003 | 1 | 0.0042 | 0.0074 | 0.0131 | 0.0191 | 0.0283 | 0.0376 | 41% |
| Sr–V | 4.036 | 1 | 0.0042 | 0.0072 | 0.0126 | 0.0184 | 0.0272 | 0.0362 | 44% |
| Sr–V | 4.142 | 1 | 0.0044 | 0.0086 | 0.0155 | 0.0228 | 0.0338 | 0.0449 | 31% |
| Sr–V | 4.160 | 1 | 0.0045 | 0.0090 | 0.0164 | 0.0241 | 0.0358 | 0.0475 | 29% |
| Sr–V | 4.219 | 1 | 0.0044 | 0.0084 | 0.0152 | 0.0222 | 0.0330 | 0.0439 | 29% |
| Sr–V | 4.237 | 1 | 0.0044 | 0.0088 | 0.0159 | 0.0234 | 0.0347 | 0.0461 | 28% |
| Sr–V | 4.318 | 1 | 0.0050 | 0.0106 | 0.0195 | 0.0287 | 0.0428 | 0.0569 | 16% |
| Sr–V | 4.337 | 1 | 0.0044 | 0.0086 | 0.0155 | 0.0227 | 0.0337 | 0.0448 | 25% |
| Sr–V | 4.341 | 1 | 0.0050 | 0.0111 | 0.0205 | 0.0303 | 0.0451 | 0.0600 | 24% |
| Sr–V | 4.341 | 1 | 0.0048 | 0.0101 | 0.0186 | 0.0274 | 0.0407 | 0.0541 | 15% |
| Sr–V | 4.342 | 1 | 0.0044 | 0.0087 | 0.0157 | 0.0231 | 0.0343 | 0.0455 | 25% |
| Sr–V | 4.373 | 1 | 0.0046 | 0.0094 | 0.0172 | 0.0253 | 0.0376 | 0.0499 | 23% |
| Sr–V | 4.375 | 1 | 0.0047 | 0.0096 | 0.0176 | 0.0259 | 0.0386 | 0.0513 | 24% |
| Sr–V | 4.381 | 1 | 0.0050 | 0.0105 | 0.0193 | 0.0284 | 0.0422 | 0.0562 | 19% |
| Sr–V | 4.393 | 1 | 0.0050 | 0.0092 | 0.0167 | 0.0246 | 0.0365 | 0.0485 | 28% |
| Sr–V | 4.414 | 1 | 0.0048 | 0.0101 | 0.0184 | 0.0272 | 0.0404 | 0.0537 | 20% |
| Sr–V | 4.420 | 1 | 0.0047 | 0.0098 | 0.0179 | 0.0263 | 0.0392 | 0.0521 | 24% |
| Sr–V | 4.446 | 1 | 0.0054 | 0.0113 | 0.0209 | 0.0308 | 0.0459 | 0.0610 | 30% |
| Sr–V | 4.449 | 1 | 0.0054 | 0.0108 | 0.0198 | 0.0292 | 0.0435 | 0.0578 | 34% |
| Sr–V | 4.466 | 1 | 0.0057 | 0.0134 | 0.0251 | 0.0371 | 0.0553 | 0.0736 | 22% |
| Sr–V | 4.467 | 1 | 0.0059 | 0.0125 | 0.0232 | 0.0343 | 0.0510 | 0.0679 | 26% |
| Sr–V | 4.632 | 1 | 0.0051 | 0.0109 | 0.0201 | 0.0297 | 0.0442 | 0.0588 | 22% |
| Sr–V | 4.768 | 1 | 0.0049 | 0.0103 | 0.0190 | 0.0279 | 0.0416 | 0.0553 | 32% |
| Sr–V | 4.858 | 1 | 0.0052 | 0.0109 | 0.0201 | 0.0297 | 0.0441 | 0.0587 | 27% |
| V–Po | 2.631 | 1 | 0.0018 | 0.0021 | 0.0031 | 0.0042 | 0.0061 | 0.0079 | 87% |
| V–Po | 2.648 | 1 | 0.0019 | 0.0021 | 0.0031 | 0.0043 | 0.0061 | 0.0080 | 89% |
| V–Po | 2.652 | 1 | 0.0018 | 0.0022 | 0.0031 | 0.0043 | 0.0062 | 0.0081 | 87% |
| V–Po | 2.668 | 1 | 0.0018 | 0.0021 | 0.0030 | 0.0042 | 0.0060 | 0.0078 | 85% |
| V–Po | 2.680 | 1 | 0.0018 | 0.0021 | 0.0031 | 0.0042 | 0.0061 | 0.0080 | 91% |
| V–Po | 2.685 | 1 | 0.0019 | 0.0024 | 0.0035 | 0.0049 | 0.0071 | 0.0094 | 86% |
| V–Po | 2.703 | 1 | 0.0020 | 0.0025 | 0.0037 | 0.0052 | 0.0075 | 0.0098 | 81% |
| V–Po | 2.711 | 1 | 0.0020 | 0.0025 | 0.0039 | 0.0054 | 0.0078 | 0.0103 | 77% |
| V–Po | 2.715 | 1 | 0.0020 | 0.0025 | 0.0037 | 0.0052 | 0.0075 | 0.0098 | 83% |
| V–Po | 2.717 | 1 | 0.0021 | 0.0026 | 0.0039 | 0.0055 | 0.0080 | 0.0106 | 85% |
| V–Po | 2.728 | 1 | 0.0020 | 0.0024 | 0.0037 | 0.0051 | 0.0074 | 0.0098 | 84% |
| V–Po | 2.728 | 1 | 0.0021 | 0.0029 | 0.0045 | 0.0064 | 0.0093 | 0.0123 | 75% |
| V–Po | 2.735 | 1 | 0.0021 | 0.0027 | 0.0042 | 0.0060 | 0.0087 | 0.0115 | 76% |
| V–Po | 2.741 | 1 | 0.0020 | 0.0026 | 0.0040 | 0.0056 | 0.0081 | 0.0107 | 86% |
| V–Po | 2.742 | 1 | 0.0021 | 0.0026 | 0.0039 | 0.0055 | 0.0079 | 0.0105 | 81% |
| V–Po | 2.744 | 1 | 0.0026 | 0.0039 | 0.0066 | 0.0095 | 0.0139 | 0.0185 | 77% |
| V–Po | 2.748 | 1 | 0.0022 | 0.0028 | 0.0043 | 0.0061 | 0.0088 | 0.0116 | 78% |
| V–Po | 2.751 | 1 | 0.0021 | 0.0027 | 0.0041 | 0.0057 | 0.0083 | 0.0110 | 82% |
| V–Po | 2.757 | 1 | 0.0022 | 0.0031 | 0.0049 | 0.0069 | 0.0101 | 0.0133 | 82% |
| V–Po | 2.769 | 1 | 0.0023 | 0.0030 | 0.0046 | 0.0066 | 0.0096 | 0.0126 | 84% |
| V–Po | 2.772 | 1 | 0.0024 | 0.0032 | 0.0051 | 0.0072 | 0.0106 | 0.0140 | 82% |
| V–Po | 2.777 | 1 | 0.0032 | 0.0048 | 0.0082 | 0.0120 | 0.0177 | 0.0234 | 80% |
| V–Po | 2.779 | 1 | 0.0022 | 0.0028 | 0.0044 | 0.0062 | 0.0091 | 0.0120 | 77% |
| V–Po | 2.780 | 1 | 0.0021 | 0.0028 | 0.0043 | 0.0061 | 0.0089 | 0.0118 | 71% |
| V–Po | 2.780 | 1 | 0.0024 | 0.0032 | 0.0050 | 0.0072 | 0.0105 | 0.0138 | 86% |
| V–Po | 2.784 | 1 | 0.0029 | 0.0045 | 0.0076 | 0.0110 | 0.0163 | 0.0216 | 77% |
| V–Po | 2.787 | 1 | 0.0025 | 0.0035 | 0.0057 | 0.0082 | 0.0120 | 0.0158 | 79% |
| V–Po | 2.790 | 1 | 0.0025 | 0.0035 | 0.0058 | 0.0083 | 0.0122 | 0.0162 | 66% |
| V–Po | 2.791 | 1 | 0.0023 | 0.0031 | 0.0049 | 0.0069 | 0.0101 | 0.0133 | 81% |
| V–Po | 2.797 | 1 | 0.0021 | 0.0026 | 0.0040 | 0.0057 | 0.0082 | 0.0108 | 83% |
| V–Po | 2.804 | 1 | 0.0027 | 0.0041 | 0.0068 | 0.0098 | 0.0145 | 0.0191 | 81% |
| V–Po | 2.805 | 1 | 0.0027 | 0.0042 | 0.0071 | 0.0103 | 0.0151 | 0.0201 | 78% |
| V–Po | 2.808 | 1 | 0.0024 | 0.0034 | 0.0056 | 0.0080 | 0.0118 | 0.0156 | 76% |
| V–Po | 2.810 | 1 | 0.0025 | 0.0034 | 0.0056 | 0.0079 | 0.0116 | 0.0154 | 81% |
| V–Po | 2.818 | 1 | 0.0026 | 0.0038 | 0.0064 | 0.0092 | 0.0135 | 0.0178 | 75% |
| V–Po | 2.823 | 1 | 0.0025 | 0.0036 | 0.0060 | 0.0086 | 0.0126 | 0.0167 | 77% |
| V–Po | 2.828 | 1 | 0.0025 | 0.0039 | 0.0066 | 0.0095 | 0.0140 | 0.0186 | 69% |
| V–Po | 2.832 | 1 | 0.0024 | 0.0033 | 0.0053 | 0.0076 | 0.0111 | 0.0147 | 76% |
| V–Po | 2.836 | 1 | 0.0029 | 0.0047 | 0.0081 | 0.0117 | 0.0174 | 0.0230 | 70% |
| V–Po | 2.842 | 1 | 0.0024 | 0.0032 | 0.0052 | 0.0074 | 0.0109 | 0.0144 | 77% |
| V–Po | 2.856 | 1 | 0.0025 | 0.0039 | 0.0066 | 0.0095 | 0.0141 | 0.0186 | 61% |
| V–Po | 2.857 | 1 | 0.0030 | 0.0049 | 0.0085 | 0.0123 | 0.0182 | 0.0242 | 63% |
| V–Po | 2.870 | 1 | 0.0023 | 0.0033 | 0.0053 | 0.0075 | 0.0110 | 0.0146 | 73% |
| V–Po | 2.899 | 1 | 0.0031 | 0.0047 | 0.0080 | 0.0116 | 0.0171 | 0.0227 | 68% |
| V–Po | 2.922 | 1 | 0.0033 | 0.0051 | 0.0088 | 0.0129 | 0.0190 | 0.0252 | 72% |
| V–Po | 2.927 | 1 | 0.0031 | 0.0049 | 0.0084 | 0.0122 | 0.0180 | 0.0239 | 60% |
| V–Po | 2.929 | 1 | 0.0038 | 0.0072 | 0.0130 | 0.0190 | 0.0283 | 0.0376 | 60% |
| V–Po | 2.936 | 1 | 0.0056 | 0.0143 | 0.0271 | 0.0403 | 0.0602 | 0.0801 | 26% |
| V–Po | 2.978 | 1 | 0.0032 | 0.0053 | 0.0093 | 0.0135 | 0.0201 | 0.0266 | 67% |
| V–Po | 3.019 | 1 | 0.0034 | 0.0057 | 0.0101 | 0.0148 | 0.0219 | 0.0291 | 49% |
| V–Po | 3.088 | 1 | 0.0043 | 0.0084 | 0.0155 | 0.0228 | 0.0339 | 0.0451 | 64% |
| V–Po | 3.220 | 1 | 0.0049 | 0.0118 | 0.0223 | 0.0330 | 0.0492 | 0.0655 | 29% |
| V–Po | 3.223 | 1 | 0.0036 | 0.0068 | 0.0122 | 0.0179 | 0.0266 | 0.0354 | 52% |
| V–Po | 3.238 | 1 | 0.0069 | 0.0204 | 0.0393 | 0.0586 | 0.0876 | 0.1167 | 2% |
| V–Po | 3.292 | 1 | 0.0055 | 0.0151 | 0.0288 | 0.0428 | 0.0640 | 0.0852 | 4% |
| V–Po | 3.334 | 1 | 0.0057 | 0.0142 | 0.0269 | 0.0400 | 0.0597 | 0.0794 | 12% |
| V–Po | 3.410 | 1 | 0.0052 | 0.0144 | 0.0275 | 0.0409 | 0.0611 | 0.0813 | 4% |
| V–Po | 3.426 | 1 | 0.0049 | 0.0135 | 0.0257 | 0.0382 | 0.0571 | 0.0760 | −5% |
| Sr–Po | 3.306 | 1 | 0.0025 | 0.0040 | 0.0071 | 0.0104 | 0.0154 | 0.0205 | 68% |
| Sr–Po | 3.309 | 1 | 0.0025 | 0.0041 | 0.0073 | 0.0107 | 0.0159 | 0.0211 | 70% |
| Sr–Po | 3.312 | 1 | 0.0026 | 0.0044 | 0.0078 | 0.0115 | 0.0171 | 0.0227 | 65% |
| Sr–Po | 3.334 | 1 | 0.0025 | 0.0043 | 0.0077 | 0.0112 | 0.0167 | 0.0221 | 59% |
| Sr–Po | 3.371 | 1 | 0.0028 | 0.0048 | 0.0087 | 0.0128 | 0.0190 | 0.0253 | 64% |
| Sr–Po | 3.379 | 1 | 0.0028 | 0.0048 | 0.0087 | 0.0128 | 0.0190 | 0.0252 | 61% |
| Sr–Po | 3.382 | 1 | 0.0028 | 0.0048 | 0.0086 | 0.0127 | 0.0188 | 0.0250 | 59% |
| Sr–Po | 3.382 | 1 | 0.0028 | 0.0049 | 0.0088 | 0.0130 | 0.0193 | 0.0257 | 67% |
| Sr–Po | 3.385 | 1 | 0.0027 | 0.0047 | 0.0085 | 0.0125 | 0.0185 | 0.0246 | 61% |
| Sr–Po | 3.396 | 1 | 0.0031 | 0.0058 | 0.0106 | 0.0156 | 0.0233 | 0.0309 | 60% |
| Sr–Po | 3.401 | 1 | 0.0028 | 0.0050 | 0.0091 | 0.0134 | 0.0199 | 0.0265 | 58% |
| Sr–Po | 3.404 | 1 | 0.0030 | 0.0053 | 0.0098 | 0.0144 | 0.0214 | 0.0284 | 55% |
| Sr–Po | 3.410 | 1 | 0.0027 | 0.0049 | 0.0089 | 0.0131 | 0.0194 | 0.0258 | 58% |
| Sr–Po | 3.418 | 1 | 0.0032 | 0.0066 | 0.0123 | 0.0183 | 0.0272 | 0.0362 | 62% |
| Sr–Po | 3.422 | 1 | 0.0028 | 0.0050 | 0.0091 | 0.0134 | 0.0200 | 0.0265 | 54% |
| Sr–Po | 3.424 | 1 | 0.0029 | 0.0054 | 0.0099 | 0.0146 | 0.0217 | 0.0288 | 59% |
| Sr–Po | 3.427 | 1 | 0.0028 | 0.0050 | 0.0091 | 0.0134 | 0.0199 | 0.0264 | 58% |
| Sr–Po | 3.434 | 1 | 0.0029 | 0.0052 | 0.0096 | 0.0141 | 0.0209 | 0.0278 | 55% |
| Sr–Po | 3.436 | 1 | 0.0031 | 0.0059 | 0.0108 | 0.0159 | 0.0236 | 0.0314 | 56% |
| Sr–Po | 3.437 | 1 | 0.0031 | 0.0060 | 0.0111 | 0.0163 | 0.0243 | 0.0323 | 57% |
| Sr–Po | 3.438 | 1 | 0.0031 | 0.0057 | 0.0104 | 0.0153 | 0.0228 | 0.0303 | 56% |
| Sr–Po | 3.440 | 1 | 0.0030 | 0.0056 | 0.0102 | 0.0150 | 0.0223 | 0.0296 | 60% |
| Sr–Po | 3.443 | 1 | 0.0030 | 0.0057 | 0.0105 | 0.0155 | 0.0231 | 0.0307 | 57% |
| Sr–Po | 3.443 | 1 | 0.0028 | 0.0052 | 0.0094 | 0.0139 | 0.0206 | 0.0274 | 53% |
| Sr–Po | 3.453 | 1 | 0.0032 | 0.0062 | 0.0115 | 0.0171 | 0.0254 | 0.0338 | 53% |
| Sr–Po | 3.456 | 1 | 0.0032 | 0.0062 | 0.0115 | 0.0169 | 0.0252 | 0.0335 | 56% |
| Sr–Po | 3.460 | 1 | 0.0031 | 0.0058 | 0.0107 | 0.0157 | 0.0234 | 0.0311 | 51% |
| Sr–Po | 3.463 | 1 | 0.0032 | 0.0061 | 0.0113 | 0.0167 | 0.0249 | 0.0331 | 54% |
| Sr–Po | 3.470 | 1 | 0.0030 | 0.0057 | 0.0105 | 0.0155 | 0.0231 | 0.0307 | 55% |
| Sr–Po | 3.476 | 1 | 0.0032 | 0.0065 | 0.0120 | 0.0177 | 0.0264 | 0.0351 | 55% |
| Sr–Po | 3.482 | 1 | 0.0031 | 0.0060 | 0.0110 | 0.0163 | 0.0242 | 0.0322 | 54% |
| Sr–Po | 3.482 | 1 | 0.0037 | 0.0079 | 0.0148 | 0.0220 | 0.0328 | 0.0436 | 56% |
| Sr–Po | 3.485 | 1 | 0.0029 | 0.0054 | 0.0099 | 0.0146 | 0.0217 | 0.0289 | 53% |
| Sr–Po | 3.490 | 1 | 0.0032 | 0.0062 | 0.0115 | 0.0170 | 0.0253 | 0.0336 | 47% |
| Sr–Po | 3.496 | 1 | 0.0035 | 0.0073 | 0.0136 | 0.0201 | 0.0300 | 0.0399 | 42% |
| Sr–Po | 3.500 | 1 | 0.0032 | 0.0063 | 0.0118 | 0.0174 | 0.0259 | 0.0344 | 45% |
| Sr–Po | 3.505 | 1 | 0.0033 | 0.0068 | 0.0126 | 0.0186 | 0.0277 | 0.0368 | 52% |
| Sr–Po | 3.511 | 1 | 0.0033 | 0.0068 | 0.0126 | 0.0187 | 0.0278 | 0.0370 | 46% |
| Sr–Po | 3.513 | 1 | 0.0031 | 0.0060 | 0.0110 | 0.0163 | 0.0242 | 0.0322 | 51% |
| Sr–Po | 3.522 | 1 | 0.0039 | 0.0095 | 0.0180 | 0.0267 | 0.0399 | 0.0531 | 35% |
| Sr–Po | 3.533 | 1 | 0.0033 | 0.0068 | 0.0126 | 0.0187 | 0.0279 | 0.0371 | 48% |
| Sr–Po | 3.533 | 1 | 0.0038 | 0.0081 | 0.0152 | 0.0225 | 0.0336 | 0.0447 | 48% |
| Sr–Po | 3.534 | 1 | 0.0032 | 0.0065 | 0.0120 | 0.0177 | 0.0264 | 0.0351 | 52% |
| Sr–Po | 3.538 | 1 | 0.0031 | 0.0062 | 0.0114 | 0.0168 | 0.0250 | 0.0332 | 51% |
| Sr–Po | 3.538 | 1 | 0.0036 | 0.0074 | 0.0139 | 0.0206 | 0.0308 | 0.0410 | 44% |
| Sr–Po | 3.540 | 1 | 0.0031 | 0.0062 | 0.0114 | 0.0168 | 0.0250 | 0.0333 | 51% |
| Sr–Po | 3.542 | 1 | 0.0032 | 0.0064 | 0.0118 | 0.0175 | 0.0260 | 0.0346 | 47% |
| Sr–Po | 3.542 | 1 | 0.0037 | 0.0079 | 0.0148 | 0.0219 | 0.0327 | 0.0435 | 41% |
| Sr–Po | 3.545 | 1 | 0.0033 | 0.0067 | 0.0126 | 0.0186 | 0.0277 | 0.0368 | 48% |
| Sr–Po | 3.546 | 1 | 0.0033 | 0.0068 | 0.0127 | 0.0187 | 0.0279 | 0.0371 | 51% |
| Sr–Po | 3.548 | 1 | 0.0034 | 0.0071 | 0.0133 | 0.0197 | 0.0294 | 0.0391 | 53% |
| Sr–Po | 3.548 | 1 | 0.0034 | 0.0071 | 0.0132 | 0.0196 | 0.0292 | 0.0388 | 54% |
| Sr–Po | 3.553 | 1 | 0.0034 | 0.0071 | 0.0132 | 0.0195 | 0.0290 | 0.0386 | 50% |
| Sr–Po | 3.555 | 1 | 0.0032 | 0.0066 | 0.0123 | 0.0182 | 0.0271 | 0.0360 | 49% |
| Sr–Po | 3.559 | 1 | 0.0035 | 0.0073 | 0.0137 | 0.0203 | 0.0302 | 0.0402 | 39% |
| Sr–Po | 3.560 | 1 | 0.0033 | 0.0068 | 0.0127 | 0.0188 | 0.0281 | 0.0373 | 45% |
| Sr–Po | 3.570 | 1 | 0.0035 | 0.0075 | 0.0141 | 0.0208 | 0.0311 | 0.0413 | 46% |
| Sr–Po | 3.574 | 1 | 0.0034 | 0.0071 | 0.0133 | 0.0197 | 0.0294 | 0.0391 | 46% |
| Sr–Po | 3.577 | 1 | 0.0033 | 0.0072 | 0.0134 | 0.0198 | 0.0295 | 0.0392 | 44% |
| Sr–Po | 3.583 | 1 | 0.0035 | 0.0075 | 0.0140 | 0.0207 | 0.0308 | 0.0410 | 39% |
| Sr–Po | 3.584 | 1 | 0.0033 | 0.0066 | 0.0123 | 0.0182 | 0.0272 | 0.0361 | 44% |
| Sr–Po | 3.585 | 1 | 0.0036 | 0.0077 | 0.0144 | 0.0213 | 0.0318 | 0.0423 | 35% |
| Sr–Po | 3.590 | 1 | 0.0037 | 0.0081 | 0.0153 | 0.0227 | 0.0339 | 0.0451 | 36% |
| Sr–Po | 3.591 | 1 | 0.0034 | 0.0071 | 0.0132 | 0.0195 | 0.0291 | 0.0387 | 44% |
| Sr–Po | 3.592 | 1 | 0.0036 | 0.0078 | 0.0146 | 0.0216 | 0.0323 | 0.0429 | 45% |
| Sr–Po | 3.592 | 1 | 0.0033 | 0.0066 | 0.0123 | 0.0182 | 0.0271 | 0.0360 | 45% |
| Sr–Po | 3.592 | 1 | 0.0033 | 0.0069 | 0.0128 | 0.0189 | 0.0282 | 0.0375 | 42% |
| Sr–Po | 3.594 | 1 | 0.0036 | 0.0076 | 0.0142 | 0.0210 | 0.0313 | 0.0417 | 47% |
| Sr–Po | 3.595 | 1 | 0.0037 | 0.0083 | 0.0157 | 0.0233 | 0.0347 | 0.0462 | 48% |
| Sr–Po | 3.597 | 1 | 0.0039 | 0.0091 | 0.0172 | 0.0255 | 0.0381 | 0.0507 | 28% |
| Sr–Po | 3.598 | 1 | 0.0034 | 0.0071 | 0.0132 | 0.0195 | 0.0290 | 0.0386 | 44% |
| Sr–Po | 3.599 | 1 | 0.0036 | 0.0079 | 0.0149 | 0.0220 | 0.0328 | 0.0437 | 49% |
| Sr–Po | 3.603 | 1 | 0.0036 | 0.0076 | 0.0142 | 0.0211 | 0.0314 | 0.0418 | 47% |
| Sr–Po | 3.604 | 1 | 0.0036 | 0.0078 | 0.0147 | 0.0217 | 0.0324 | 0.0431 | 42% |
| Sr–Po | 3.608 | 1 | 0.0034 | 0.0071 | 0.0133 | 0.0197 | 0.0294 | 0.0391 | 45% |
| Sr–Po | 3.620 | 1 | 0.0036 | 0.0081 | 0.0152 | 0.0225 | 0.0335 | 0.0446 | 42% |
| Sr–Po | 3.622 | 1 | 0.0035 | 0.0076 | 0.0143 | 0.0211 | 0.0315 | 0.0419 | 41% |
| Sr–Po | 3.627 | 1 | 0.0035 | 0.0076 | 0.0142 | 0.0211 | 0.0315 | 0.0419 | 44% |
| Sr–Po | 3.627 | 1 | 0.0035 | 0.0075 | 0.0140 | 0.0208 | 0.0310 | 0.0413 | 44% |
| Sr–Po | 3.631 | 1 | 0.0036 | 0.0076 | 0.0143 | 0.0211 | 0.0315 | 0.0419 | 43% |
| Sr–Po | 3.631 | 1 | 0.0041 | 0.0102 | 0.0195 | 0.0290 | 0.0433 | 0.0576 | 28% |
| Sr–Po | 3.633 | 1 | 0.0038 | 0.0089 | 0.0168 | 0.0249 | 0.0372 | 0.0495 | 40% |
| Sr–Po | 3.633 | 1 | 0.0042 | 0.0101 | 0.0192 | 0.0285 | 0.0425 | 0.0566 | 34% |
| Sr–Po | 3.634 | 1 | 0.0041 | 0.0095 | 0.0181 | 0.0269 | 0.0401 | 0.0534 | 24% |
| Sr–Po | 3.636 | 1 | 0.0036 | 0.0078 | 0.0147 | 0.0218 | 0.0324 | 0.0432 | 39% |
| Sr–Po | 3.640 | 1 | 0.0037 | 0.0082 | 0.0155 | 0.0229 | 0.0342 | 0.0456 | 37% |
| Sr–Po | 3.641 | 1 | 0.0043 | 0.0102 | 0.0194 | 0.0289 | 0.0431 | 0.0574 | 27% |
| Sr–Po | 3.643 | 1 | 0.0035 | 0.0074 | 0.0138 | 0.0204 | 0.0304 | 0.0404 | 37% |
| Sr–Po | 3.645 | 1 | 0.0036 | 0.0078 | 0.0147 | 0.0218 | 0.0325 | 0.0433 | 39% |
| Sr–Po | 3.647 | 1 | 0.0042 | 0.0098 | 0.0187 | 0.0277 | 0.0414 | 0.0551 | 28% |
| Sr–Po | 3.649 | 1 | 0.0038 | 0.0086 | 0.0163 | 0.0241 | 0.0360 | 0.0479 | 40% |
| Sr–Po | 3.649 | 1 | 0.0036 | 0.0081 | 0.0152 | 0.0226 | 0.0337 | 0.0448 | 40% |
| Sr–Po | 3.656 | 1 | 0.0034 | 0.0070 | 0.0130 | 0.0192 | 0.0287 | 0.0382 | 39% |
| Sr–Po | 3.660 | 1 | 0.0038 | 0.0083 | 0.0157 | 0.0232 | 0.0346 | 0.0461 | 41% |
| Sr–Po | 3.669 | 1 | 0.0038 | 0.0086 | 0.0162 | 0.0241 | 0.0359 | 0.0478 | 40% |
| Sr–Po | 3.671 | 1 | 0.0038 | 0.0089 | 0.0169 | 0.0251 | 0.0375 | 0.0499 | 41% |
| Sr–Po | 3.686 | 1 | 0.0046 | 0.0115 | 0.0221 | 0.0329 | 0.0492 | 0.0655 | 24% |
| Sr–Po | 3.690 | 1 | 0.0039 | 0.0092 | 0.0174 | 0.0258 | 0.0385 | 0.0513 | 33% |
| Sr–Po | 3.692 | 1 | 0.0039 | 0.0091 | 0.0172 | 0.0256 | 0.0381 | 0.0508 | 34% |
| Sr–Po | 3.701 | 1 | 0.0042 | 0.0100 | 0.0190 | 0.0283 | 0.0423 | 0.0563 | 36% |
| Sr–Po | 3.739 | 1 | 0.0041 | 0.0097 | 0.0185 | 0.0275 | 0.0410 | 0.0546 | 32% |
| Sr–Po | 3.751 | 1 | 0.0044 | 0.0111 | 0.0213 | 0.0316 | 0.0472 | 0.0629 | 32% |
| Sr–Po | 3.762 | 1 | 0.0042 | 0.0105 | 0.0200 | 0.0297 | 0.0443 | 0.0590 | 21% |
| Sr–Po | 3.763 | 1 | 0.0045 | 0.0113 | 0.0217 | 0.0323 | 0.0483 | 0.0643 | 26% |
| Sr–Po | 3.815 | 1 | 0.0046 | 0.0119 | 0.0228 | 0.0339 | 0.0506 | 0.0674 | 25% |
| Sr–Po | 3.822 | 1 | 0.0058 | 0.0169 | 0.0329 | 0.0491 | 0.0735 | 0.0979 | 5% |
| Sr–Po | 3.864 | 1 | 0.0047 | 0.0124 | 0.0238 | 0.0354 | 0.0529 | 0.0704 | 12% |
| Sr–Po | 4.184 | 1 | 0.0069 | 0.0222 | 0.0435 | 0.0649 | 0.0972 | 0.1295 | −16% |
| Po–Po | 3.255 | 1 | 0.0023 | 0.0050 | 0.0094 | 0.0140 | 0.0209 | 0.0278 | 58% |
| Po–Po | 3.271 | 1 | 0.0025 | 0.0058 | 0.0111 | 0.0164 | 0.0245 | 0.0327 | 72% |
| Po–Po | 3.282 | 1 | 0.0023 | 0.0051 | 0.0097 | 0.0143 | 0.0214 | 0.0285 | 56% |
| Po–Po | 3.282 | 1 | 0.0026 | 0.0065 | 0.0123 | 0.0183 | 0.0274 | 0.0365 | 70% |
| Po–Po | 3.287 | 1 | 0.0023 | 0.0051 | 0.0096 | 0.0143 | 0.0213 | 0.0284 | 54% |
| Po–Po | 3.299 | 1 | 0.0025 | 0.0062 | 0.0118 | 0.0175 | 0.0261 | 0.0347 | 66% |
| Po–Po | 3.302 | 1 | 0.0023 | 0.0053 | 0.0101 | 0.0149 | 0.0223 | 0.0297 | 55% |
| Po–Po | 3.305 | 1 | 0.0023 | 0.0053 | 0.0100 | 0.0148 | 0.0221 | 0.0295 | 53% |
| Po–Po | 3.308 | 1 | 0.0029 | 0.0076 | 0.0147 | 0.0219 | 0.0328 | 0.0437 | 59% |
| Po–Po | 3.308 | 1 | 0.0024 | 0.0054 | 0.0103 | 0.0152 | 0.0228 | 0.0303 | 52% |
| Po–Po | 3.310 | 1 | 0.0023 | 0.0052 | 0.0099 | 0.0147 | 0.0220 | 0.0293 | 52% |
| Po–Po | 3.318 | 1 | 0.0027 | 0.0070 | 0.0135 | 0.0200 | 0.0300 | 0.0399 | 63% |
| Po–Po | 3.324 | 1 | 0.0027 | 0.0069 | 0.0131 | 0.0195 | 0.0292 | 0.0389 | 64% |
| Po–Po | 3.328 | 1 | 0.0027 | 0.0068 | 0.0131 | 0.0195 | 0.0291 | 0.0388 | 61% |
| Po–Po | 3.332 | 1 | 0.0024 | 0.0056 | 0.0106 | 0.0158 | 0.0236 | 0.0314 | 50% |
| Po–Po | 3.347 | 1 | 0.0024 | 0.0057 | 0.0108 | 0.0161 | 0.0240 | 0.0319 | 50% |
| Po–Po | 3.355 | 1 | 0.0028 | 0.0073 | 0.0140 | 0.0208 | 0.0311 | 0.0414 | 55% |
| Po–Po | 3.355 | 1 | 0.0033 | 0.0096 | 0.0186 | 0.0277 | 0.0415 | 0.0553 | 49% |
| Po–Po | 3.361 | 1 | 0.0028 | 0.0074 | 0.0142 | 0.0212 | 0.0317 | 0.0422 | 53% |
| Po–Po | 3.364 | 1 | 0.0025 | 0.0060 | 0.0115 | 0.0170 | 0.0254 | 0.0339 | 48% |
| Po–Po | 3.377 | 1 | 0.0025 | 0.0060 | 0.0114 | 0.0170 | 0.0254 | 0.0338 | 47% |
| Po–Po | 3.383 | 1 | 0.0026 | 0.0062 | 0.0119 | 0.0177 | 0.0264 | 0.0352 | 43% |
| Po–Po | 3.390 | 1 | 0.0041 | 0.0135 | 0.0265 | 0.0395 | 0.0592 | 0.0789 | 18% |
| Po–Po | 3.394 | 1 | 0.0040 | 0.0134 | 0.0262 | 0.0392 | 0.0586 | 0.0781 | 25% |

Where a shell is narrow, a measurement sees its thermal σ² and the static variance of its lengths added together. By kind, and split at any gap of over 0.2 Å, these are:

| Pair | Contacts in the primitive cell | Mean length (Å) | Static variance (Å²) | Thermal σ² at 20 K (Å²) | At 300 K | Range of lengths (Å) | Range of σ² at 300 K |
| --- | --- | --- | --- | --- | --- | --- | --- |
| V–V | 17 | 2.641 | 0.0702 | 0.0047 | 0.0249 | 2.245 to 3.009 | 0.0051 to 0.0776 |
| Sr–V | 24 | 4.372 | 0.0371 | 0.0048 | 0.0266 | 4.003 to 4.858 | 0.0184 to 0.0371 |
| V–Po | 58 | 2.857 | 0.0360 | 0.0029 | 0.0125 | 2.631 to 3.426 | 0.0042 to 0.0586 |
| Sr–Po from 3.31 Å | 107 | 3.551 | 0.0129 | 0.0034 | 0.0203 | 3.306 to 3.864 | 0.0104 to 0.0491 |
| Sr–Po from 4.18 Å | 1 | 4.184 | 0.0000 | 0.0069 | 0.0649 | 4.184 to 4.184 | 0.0649 to 0.0649 |
| Po–Po | 24 | 3.327 | 0.0015 | 0.0027 | 0.0195 | 3.255 to 3.394 | 0.0140 to 0.0395 |

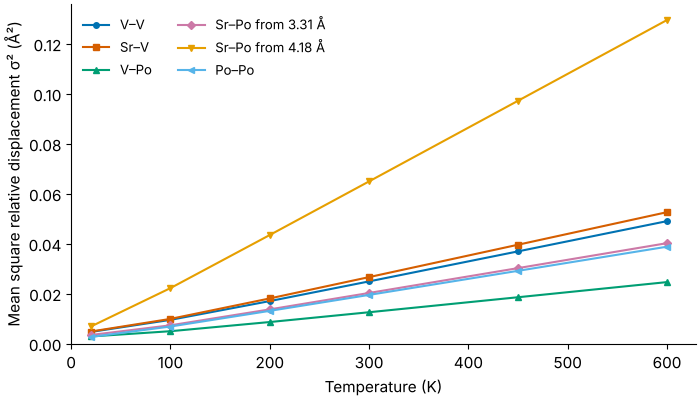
The mean σ² of each kind of near contact in S26. A stiff bond has a small value that rises slowly.

#### Pair distribution

Every pair within 13.5 Å adds a Gaussian of variance σ² at its distance. With ρᵢⱼ(r) the pairs of two elements per Å and per atom, each counted from both of its atoms, ρ the atoms per Å³ and w an element's weight, G(r) = Σ wᵢ·wⱼ·ρᵢⱼ(r)/(⟨w⟩²·r) − 4πr·ρ. Here ρ = 1/32.290. For X-rays w is taken as the atomic number. At 300 K, in 1/Å²:

| r (Å) | X-rays |
| --- | --- |
| 1.20 | −0.47 |
| 1.30 | −0.51 |
| 1.40 | −0.54 |
| 1.50 | −0.58 |
| 1.60 | −0.62 |
| 1.70 | −0.66 |
| 1.80 | −0.70 |
| 1.90 | −0.74 |
| 2.00 | −0.78 |
| 2.10 | −0.81 |
| 2.20 | −0.83 |
| 2.30 | −0.85 |
| 2.40 | −0.89 |
| 2.50 | −0.92 |
| 2.60 | −0.67 |
| 2.70 | −0.12 |
| 2.80 | −0.11 |
| 2.90 | −0.57 |
| 3.00 | −0.82 |
| 3.10 | −0.65 |
| 3.20 | 0.01 |
| 3.30 | 0.86 |
| 3.40 | 1.29 |
| 3.50 | 1.26 |
| 3.60 | 1.06 |
| 3.70 | 0.81 |
| 3.80 | 0.54 |
| 3.90 | 0.35 |
| 4.00 | 0.27 |
| 4.10 | 0.28 |
| 4.20 | 0.44 |
| 4.30 | 0.75 |
| 4.40 | 1.07 |
| 4.50 | 1.24 |
| 4.60 | 1.18 |
| 4.70 | 0.85 |
| 4.80 | 0.27 |
| 4.90 | −0.36 |
| 5.00 | −0.82 |
| 5.10 | −1.13 |
| 5.20 | −1.36 |
| 5.30 | −1.45 |
| 5.40 | −1.43 |
| 5.50 | −1.32 |
| 5.60 | −1.17 |
| 5.70 | −0.97 |
| 5.80 | −0.72 |
| 5.90 | −0.53 |
| 6.00 | −0.45 |
| 6.10 | −0.33 |
| 6.20 | 0.03 |
| 6.30 | 0.65 |
| 6.40 | 1.29 |
| 6.50 | 1.66 |
| 6.60 | 1.59 |
| 6.70 | 1.10 |
| 6.80 | 0.39 |
| 6.90 | −0.23 |
| 7.00 | −0.63 |
| 7.10 | −0.76 |
| 7.20 | −0.54 |
| 7.30 | −0.05 |
| 7.40 | 0.45 |
| 7.50 | 0.72 |
| 7.60 | 0.76 |
| 7.70 | 0.71 |
| 7.80 | 0.68 |
| 7.90 | 0.66 |
| 8.00 | 0.55 |

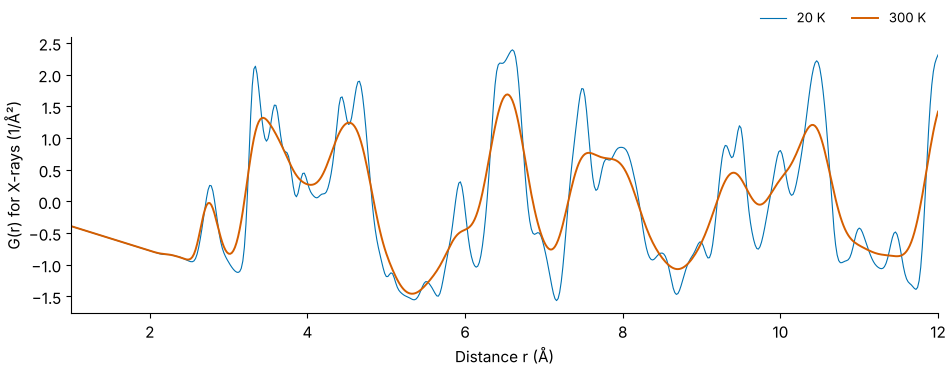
The reduced pair distribution function of S26 at 20 and 300 K, weighted for X-rays. The peaks' widths come from harmonic vibration alone, with no instrument's blur.

#### Kinetic energies and isotopes

An atom's kinetic energy K is half of its share of every mode's energy, and its mean force constant is its mass times its mean square angular frequency. K exceeds the classical 3kT/2 by an amount that, when hot, goes as the force constant over the mass, so among one element's sites the stiffest draws the heavy isotopes most. Modes too soft to count elsewhere are given their classical energy here. For a nominal isotope one unit heavier than the element's mean mass m, whether or not it has one, ln β = (K/kT − 3/2)/(m + 1), to first order in the mass. For the first site below at 300 K that is (40.404/25.852 − 1.5)/(50.94 + 1) = 1.21×10⁻³. Between two phases at equilibrium the difference of their 1000 ln β is the vibrational part of the fractionation, per thousand. In the heaviest elements the nucleus's size matters more.

| Element | Atoms | Nearest neighbour (Å) | K at 20 K (meV) | K at 300 K | K at 600 K | Force constant (N/m) | 1000 ln β at 300 K | At 600 K |
| --- | --- | --- | --- | --- | --- | --- | --- | --- |
| V | 1 | 2.604 | 13.116 | 40.404 | 78.376 | 66 | 1.21 | 0.31 |
| V | 1 | 2.346 | 18.237 | 41.847 | 79.113 | 126 | 2.29 | 0.58 |
| V | 1 | 2.379 | 17.986 | 41.856 | 79.120 | 127 | 2.29 | 0.58 |
| V | 1 | 2.263 | 20.066 | 42.578 | 79.493 | 157 | 2.83 | 0.72 |
| V | 1 | 2.443 | 15.582 | 41.048 | 78.705 | 93 | 1.69 | 0.43 |
| V | 1 | 2.346 | 18.272 | 41.873 | 79.127 | 127 | 2.31 | 0.58 |
| V | 1 | 2.245 | 19.662 | 42.464 | 79.436 | 153 | 2.75 | 0.70 |
| V | 1 | 2.375 | 18.745 | 42.071 | 79.229 | 136 | 2.45 | 0.62 |
| V | 1 | 2.375 | 17.786 | 41.784 | 79.084 | 124 | 2.24 | 0.57 |
| V | 1 | 2.776 | 12.545 | 40.313 | 78.330 | 63 | 1.14 | 0.29 |
| V | 1 | 2.263 | 19.284 | 42.270 | 79.333 | 144 | 2.60 | 0.66 |
| V | 1 | 2.245 | 18.325 | 41.994 | 79.193 | 133 | 2.39 | 0.61 |
| Sr | 1 | 3.371 | 8.663 | 39.458 | 77.897 | 47 | 0.30 | 0.07 |
| Sr | 1 | 3.309 | 8.973 | 39.509 | 77.923 | 51 | 0.32 | 0.08 |
| Sr | 1 | 3.334 | 8.572 | 39.449 | 77.892 | 47 | 0.29 | 0.07 |
| Sr | 1 | 3.436 | 8.353 | 39.403 | 77.870 | 44 | 0.27 | 0.07 |
| Sr | 1 | 3.306 | 8.264 | 39.412 | 77.874 | 44 | 0.28 | 0.07 |
| Sr | 1 | 3.382 | 7.822 | 39.338 | 77.837 | 39 | 0.24 | 0.06 |
| Sr | 1 | 3.379 | 7.996 | 39.362 | 77.849 | 41 | 0.25 | 0.06 |
| Sr | 1 | 3.385 | 8.559 | 39.440 | 77.888 | 46 | 0.29 | 0.07 |
| Sr | 1 | 3.312 | 8.002 | 39.368 | 77.852 | 41 | 0.26 | 0.06 |
| Sr | 1 | 3.382 | 8.476 | 39.436 | 77.886 | 46 | 0.29 | 0.07 |
| Sr | 1 | 3.404 | 8.717 | 39.460 | 77.898 | 48 | 0.30 | 0.07 |
| Sr | 1 | 3.401 | 8.178 | 39.384 | 77.860 | 42 | 0.26 | 0.07 |
| Po | 1 | 3.299 | 6.067 | 39.110 | 77.722 | 55 | not calculated | not calculated |
| Po | 1 | 3.287 | 6.101 | 39.113 | 77.724 | 56 | not calculated | not calculated |
| Po | 1 | 2.668 | 7.714 | 39.489 | 77.915 | 119 | not calculated | not calculated |
| Po | 1 | 2.742 | 7.363 | 39.368 | 77.853 | 99 | not calculated | not calculated |
| Po | 1 | 2.631 | 6.536 | 39.271 | 77.805 | 83 | not calculated | not calculated |
| Po | 1 | 2.703 | 7.453 | 39.377 | 77.857 | 100 | not calculated | not calculated |
| Po | 1 | 3.309 | 5.727 | 39.083 | 77.709 | 51 | not calculated | not calculated |
| Po | 1 | 2.780 | 6.960 | 39.243 | 77.789 | 77 | not calculated | not calculated |
| Po | 1 | 2.856 | 6.373 | 39.151 | 77.743 | 62 | not calculated | not calculated |
| Po | 1 | 2.790 | 6.374 | 39.161 | 77.748 | 64 | not calculated | not calculated |
| Po | 1 | 3.271 | 5.987 | 39.097 | 77.716 | 53 | not calculated | not calculated |
| Po | 1 | 3.328 | 6.139 | 39.116 | 77.725 | 56 | not calculated | not calculated |
| Po | 1 | 3.255 | 5.876 | 39.086 | 77.710 | 51 | not calculated | not calculated |
| Po | 1 | 3.308 | 6.139 | 39.118 | 77.726 | 56 | not calculated | not calculated |
| Po | 1 | 2.648 | 7.002 | 39.367 | 77.853 | 99 | not calculated | not calculated |
| Po | 1 | 2.779 | 6.971 | 39.313 | 77.825 | 89 | not calculated | not calculated |
| Po | 1 | 2.652 | 7.500 | 39.396 | 77.867 | 103 | not calculated | not calculated |
| Po | 1 | 2.685 | 6.836 | 39.332 | 77.835 | 93 | not calculated | not calculated |
| Po | 1 | 2.735 | 6.156 | 39.149 | 77.742 | 62 | not calculated | not calculated |
| Po | 1 | 2.929 | 6.076 | 39.114 | 77.724 | 56 | not calculated | not calculated |
| Po | 1 | 2.728 | 6.120 | 39.140 | 77.738 | 60 | not calculated | not calculated |
| Po | 1 | 2.711 | 6.310 | 39.169 | 77.752 | 65 | not calculated | not calculated |
| Po | 1 | 3.255 | 5.699 | 39.068 | 77.701 | 48 | not calculated | not calculated |
| Po | 1 | 3.271 | 5.912 | 39.092 | 77.713 | 52 | not calculated | not calculated |
| Po | 1 | 3.282 | 5.907 | 39.089 | 77.712 | 52 | not calculated | not calculated |
| Po | 1 | 3.305 | 5.920 | 39.092 | 77.713 | 52 | not calculated | not calculated |
| Po | 1 | 2.728 | 7.285 | 39.362 | 77.850 | 98 | not calculated | not calculated |
| Po | 1 | 2.680 | 6.703 | 39.294 | 77.816 | 86 | not calculated | not calculated |
| Po | 1 | 2.751 | 7.377 | 39.386 | 77.862 | 102 | not calculated | not calculated |
| Po | 1 | 2.715 | 7.547 | 39.398 | 77.868 | 104 | not calculated | not calculated |
| Po | 1 | 2.899 | 6.019 | 39.106 | 77.721 | 55 | not calculated | not calculated |
| Po | 1 | 2.870 | 6.206 | 39.130 | 77.732 | 59 | not calculated | not calculated |
| Po | 1 | 2.823 | 6.165 | 39.135 | 77.735 | 59 | not calculated | not calculated |
| Po | 1 | 2.828 | 6.013 | 39.113 | 77.724 | 56 | not calculated | not calculated |
| Po | 1 | 3.282 | 5.967 | 39.099 | 77.717 | 53 | not calculated | not calculated |
| Po | 1 | 3.282 | 5.856 | 39.086 | 77.710 | 51 | not calculated | not calculated |

### Limits

As a test, six supercells were drawn from the harmonic phonons' own distribution of displacements, with zero-point motion. This is the rms force that the harmonic constants miss in them, as a share of the whole, at the first of 100, 300 and 600 K where it passes 40%. A large share need not shift an element's mean frequency much.

| T (K) | All atoms of S26 | V | Sr | Po |
| --- | --- | --- | --- | --- |
| 300 | 43% | 55% | 31% | 34% |

The motion is harmonic, so the peaks are symmetric. These values have no error bar of their own. For these phonons DFT's structure of S26 was relaxed afresh in PET-MAD, which changed it by −2.1% in volume and up to 0.83 Å in an atom's place. The phonons are those of the result, which can differ from the search's structure too. The potential has no spins, so magnetic order, its heat capacity and its coupling to the lattice are left out. In S26 43% of the rms force at 300 K isn't harmonic, so its values at that temperature and above are rough. No separate long-range electric term is added to the phonons, so the splitting of longitudinal from transverse optical modes is missing at Γ and rough near it. The list of V–V contacts stops at a gap after 3.009 Å. The next, at 3.162 Å, is still a close one, so the count doesn't give the coordination number. The Po–Po shell has no clear end, as the next distance after 3.394 Å is 3.578 Å. No neutron scattering length is tabulated for Po in pymatgen, so no G(r) is given for neutrons.

## Molecular dynamics of SrVPo3, polymorph S26

Classical molecular dynamics in the open learned potential PET-MAD (pet-mad-s v1.6.0), which learned r²SCAN, by velocity Verlet with stochastic rescaling of the velocities and of the cell, which sample the constant-temperature, constant-pressure ensemble. It asks whether the structure survives heat, where it melts, and how its atoms move. The nuclei are classical, which overstates the heat capacity and the expansion of light or stiffly bound atoms near room temperature, and understates their motion. The potential has no explicit electrons or spins. The runs last tens of picoseconds in small boxes, so surviving them shows that nothing happens quickly, and says nothing of slow decomposition. PET-MAD has no spin–orbit coupling, and no bar covers that. It learned calculations without spin, so these values are for the compound with no magnetic moments. The atomic mass is taken as 209 for Po, and the heat and damage of radioactive decay are left out.

### The box

Relaxed again in the learned potential PET-MAD, the cell has 60 atoms, with a = 9.496, b = 14.606 and c = 14.738 Å, α = 90.2°, β = 108.5° and γ = 89.9°. Its volume is 32.302 Å³ per atom, 2.1% less than in r²SCAN+rVV10. This is the smallest cell with its shortest edges, and all directions below refer to it.

| Atom | Element | x | y | z |
| --- | --- | --- | --- | --- |
| 1 | V | 0.5095 | 0.5674 | 0.9953 |
| 2 | V | 0.2808 | 0.5791 | 0.8463 |
| 3 | V | 0.7209 | 0.4390 | 0.0470 |
| 4 | V | 0.5814 | 0.4223 | 0.5716 |
| 5 | V | 0.4923 | 0.5892 | 0.4853 |
| 6 | V | 0.0257 | 0.5807 | 0.8296 |
| 7 | V | 0.1605 | 0.4198 | 0.7595 |
| 8 | V | 0.8243 | 0.4394 | 0.2577 |
| 9 | V | 0.8059 | 0.5647 | 0.1547 |
| 10 | V | 0.6683 | 0.5628 | 0.3264 |
| 11 | V | 0.4904 | 0.4378 | 0.4119 |
| 12 | V | 0.2421 | 0.4311 | 0.9193 |
| 13 | Sr | 0.2533 | 0.8206 | 0.9955 |
| 14 | Sr | 0.7612 | 0.8211 | 0.9951 |
| 15 | Sr | 0.9321 | 0.1803 | 0.8241 |
| 16 | Sr | 0.0808 | 0.1957 | 0.1579 |
| 17 | Sr | 0.5992 | 0.8081 | 0.6583 |
| 18 | Sr | 0.1104 | 0.8116 | 0.6613 |
| 19 | Sr | 0.2657 | 0.1973 | 0.4905 |
| 20 | Sr | 0.4242 | 0.1883 | 0.8276 |
| 21 | Sr | 0.9217 | 0.8167 | 0.3226 |
| 22 | Sr | 0.4030 | 0.8151 | 0.3205 |
| 23 | Sr | 0.5913 | 0.1908 | 0.1604 |
| 24 | Sr | 0.7514 | 0.1872 | 0.4872 |
| 25 | Po | 0.5086 | 0.0000 | 0.9948 |
| 26 | Po | 0.8385 | 0.0046 | 0.1599 |
| 27 | Po | 0.9366 | 0.4086 | 0.8370 |
| 28 | Po | 0.0198 | 0.4380 | 0.1536 |
| 29 | Po | 0.6678 | 0.5704 | 0.6774 |
| 30 | Po | 0.7791 | 0.5888 | 0.9586 |
| 31 | Po | 0.0728 | 0.7531 | 0.1581 |
| 32 | Po | 0.9362 | 0.7615 | 0.8226 |
| 33 | Po | 0.7478 | 0.2551 | 0.9919 |
| 34 | Po | 0.2615 | 0.2557 | 0.9962 |
| 35 | Po | 0.6737 | 0.0002 | 0.8241 |
| 36 | Po | 0.0084 | 0.0061 | 0.9939 |
| 37 | Po | 0.8424 | 0.9964 | 0.6546 |
| 38 | Po | 0.1797 | 0.0009 | 0.8255 |
| 39 | Po | 0.2915 | 0.4546 | 0.5119 |
| 40 | Po | 0.4706 | 0.4364 | 0.8377 |
| 41 | Po | 0.9710 | 0.5844 | 0.3506 |
| 42 | Po | 0.0835 | 0.5739 | 0.6570 |
| 43 | Po | 0.4288 | 0.7379 | 0.8397 |
| 44 | Po | 0.2892 | 0.7327 | 0.5012 |
| 45 | Po | 0.1050 | 0.2602 | 0.6590 |
| 46 | Po | 0.6030 | 0.2570 | 0.6578 |
| 47 | Po | 0.0102 | 0.9967 | 0.4932 |
| 48 | Po | 0.3467 | 0.9988 | 0.6597 |
| 49 | Po | 0.1741 | 0.0062 | 0.3280 |
| 50 | Po | 0.5084 | 0.9988 | 0.4917 |
| 51 | Po | 0.5283 | 0.4390 | 0.1498 |
| 52 | Po | 0.7882 | 0.4342 | 0.4694 |
| 53 | Po | 0.2105 | 0.5877 | 0.0166 |
| 54 | Po | 0.3599 | 0.5763 | 0.2911 |
| 55 | Po | 0.7155 | 0.7148 | 0.4644 |
| 56 | Po | 0.5998 | 0.7082 | 0.1543 |
| 57 | Po | 0.4159 | 0.2659 | 0.3227 |
| 58 | Po | 0.9187 | 0.2596 | 0.3259 |
| 59 | Po | 0.3415 | 0.0041 | 0.1601 |
| 60 | Po | 0.6707 | 0.9962 | 0.3234 |

It was repeated 2×1×1 times, which gives 120 atoms and a box 14.0 Å wide at its narrowest. The time step was 3 fs, set by the lightest atom.

### Heating until it flows

Three independent runs began at 100 K and were heated at 20 K/ps at zero pressure, with the cell free to change size and shape. The first run's table has every element. Each row is a mean over 2 ps. An element's order is the projection of its 20 strongest Bragg amplitudes on those of the crystal at rest, Re Σ F(hkl) F₀(hkl)* / Σ |F₀(hkl)|². Vibration lowers it gently, and melting takes it to 0. Its move is the mean squared shift, in Å², of its atoms' mean positions since two rows before. The order counts as lost from where its mean over the atoms stays under 0.25, which sliding layers or turning groups can bring about too. The box flows from where every element's move stays over 1.5 Å².

| T (K) | Enthalpy (meV/atom) | V (Å³/atom) | V order | Sr order | Po order | Mean order | V move | Sr move | Po move |
| --- | --- | --- | --- | --- | --- | --- | --- | --- | --- |
| 120 | 0.0 | 32.445 | 0.98 | 0.99 | 0.98 | 0.98 | 0.00 | 0.00 | 0.00 |
| 160 | 10.3 | 32.591 | 0.98 | 0.98 | 0.98 | 0.98 | 0.00 | 0.00 | 0.00 |
| 199 | 21.3 | 32.668 | 0.97 | 0.98 | 0.97 | 0.97 | 0.01 | 0.00 | 0.00 |
| 239 | 31.3 | 32.919 | 0.98 | 0.97 | 0.97 | 0.97 | 0.01 | 0.00 | 0.00 |
| 279 | 46.5 | 33.124 | 0.96 | 0.96 | 0.96 | 0.96 | 0.01 | 0.00 | 0.00 |
| 319 | 54.3 | 33.124 | 0.95 | 0.96 | 0.96 | 0.96 | 0.05 | 0.00 | 0.01 |
| 358 | 66.8 | 32.938 | 0.91 | 0.96 | 0.95 | 0.94 | 0.04 | 0.00 | 0.01 |
| 398 | 74.4 | 32.946 | 0.87 | 0.95 | 0.93 | 0.92 | 0.08 | 0.01 | 0.02 |
| 438 | 86.7 | 32.843 | 0.94 | 0.95 | 0.94 | 0.94 | 0.07 | 0.01 | 0.02 |
| 478 | 91.2 | 33.104 | 0.92 | 0.95 | 0.96 | 0.95 | 0.53 | 0.01 | 0.08 |
| 518 | 96.5 | 33.729 | 0.85 | 0.94 | 0.94 | 0.92 | 0.73 | 0.02 | 0.12 |
| 557 | 108.5 | 33.671 | 0.84 | 0.94 | 0.93 | 0.92 | 0.18 | 0.01 | 0.04 |
| 597 | 115.9 | 33.717 | 0.75 | 0.93 | 0.91 | 0.88 | 0.06 | 0.01 | 0.02 |
| 637 | 132.3 | 34.355 | 0.83 | 0.91 | 0.91 | 0.90 | 0.45 | 0.02 | 0.07 |
| 677 | 138.7 | 34.524 | 0.85 | 0.92 | 0.92 | 0.90 | 0.44 | 0.02 | 0.08 |
| 716 | 146.0 | 34.780 | 0.86 | 0.90 | 0.91 | 0.90 | 0.02 | 0.01 | 0.02 |
| 756 | 161.0 | 34.674 | 0.85 | 0.88 | 0.91 | 0.89 | 0.01 | 0.01 | 0.01 |
| 796 | 168.4 | 34.497 | 0.81 | 0.89 | 0.89 | 0.88 | 0.02 | 0.01 | 0.02 |
| 836 | 174.6 | 34.395 | 0.83 | 0.90 | 0.90 | 0.88 | 0.01 | 0.01 | 0.02 |
| 876 | 176.8 | 34.491 | 0.83 | 0.88 | 0.89 | 0.88 | 0.02 | 0.01 | 0.02 |
| 915 | 194.2 | 34.778 | 0.80 | 0.88 | 0.88 | 0.86 | 0.04 | 0.01 | 0.02 |
| 955 | 214.2 | 34.998 | 0.73 | 0.86 | 0.85 | 0.83 | 0.09 | 0.03 | 0.05 |
| 995 | 242.4 | 35.411 | 0.70 | 0.86 | 0.84 | 0.81 | 0.12 | 0.04 | 0.12 |
| 1035 | 238.6 | 35.005 | 0.69 | 0.84 | 0.80 | 0.79 | 0.08 | 0.03 | 0.06 |
| 1074 | 239.3 | 34.969 | 0.69 | 0.85 | 0.82 | 0.80 | 0.13 | 0.05 | 0.13 |
| 1114 | 247.1 | 35.556 | 0.77 | 0.83 | 0.80 | 0.80 | 0.17 | 0.04 | 0.12 |
| 1154 | 282.8 | 36.133 | 0.66 | 0.83 | 0.76 | 0.75 | 0.40 | 0.06 | 0.13 |
| 1194 | 278.5 | 35.713 | 0.72 | 0.80 | 0.80 | 0.78 | 0.08 | 0.04 | 0.05 |
| 1234 | 308.4 | 35.797 | 0.53 | 0.77 | 0.68 | 0.67 | 1.52 | 0.11 | 0.31 |
| 1273 | 347.2 | 35.995 | 0.50 | 0.68 | 0.61 | 0.60 | 1.73 | 0.48 | 0.40 |
| 1313 | 348.8 | 36.184 | 0.31 | 0.59 | 0.52 | 0.49 | 2.22 | 0.54 | 0.58 |
| 1353 | 380.6 | 37.282 | 0.32 | 0.39 | 0.29 | 0.32 | 0.86 | 1.21 | 1.10 |
| 1393 | 411.9 | 37.882 | 0.25 | 0.09 | 0.04 | 0.09 | 2.08 | 5.06 | 4.23 |
| 1433 | 453.1 | 38.945 | 0.20 | -0.01 | 0.00 | 0.04 | 1.59 | 7.92 | 5.40 |
| 1472 | 490.0 | 40.115 | 0.21 | 0.00 | -0.02 | 0.03 | 1.69 | 10.00 | 6.00 |
| 1512 | 493.6 | 41.721 | 0.19 | 0.03 | 0.01 | 0.05 | 2.24 | 8.52 | 8.09 |
| 1552 | 488.6 | 42.031 | 0.13 | -0.01 | 0.02 | 0.03 | 3.99 | 11.94 | 9.54 |
| 1592 | 497.1 | 41.450 | 0.05 | -0.03 | 0.01 | 0.01 | 4.34 | 11.02 | 9.00 |

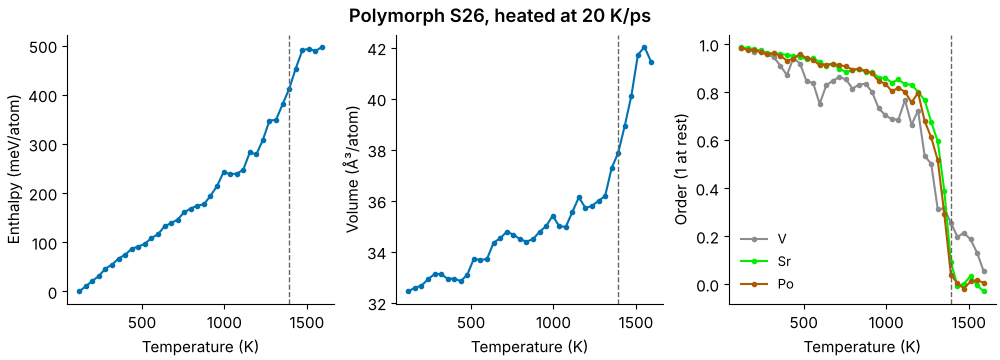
The enthalpy (from the first point), volume and each element's order as polymorph S26 is heated at 20 K/ps in the learned potential PET-MAD. The dashed line, at 1393 K, is where the order's mean over the atoms falls under 0.25 for good.

Heated at 20 K/ps, the crystal lost its order at about 1393 K and flowed from there. A perfect crystal with no surface superheats at this rate, so it would melt below where it flowed.

Another run, with the order's mean over the atoms, and the least move among the elements:

| T (K) | Enthalpy (meV/atom) | V (Å³/atom) | Mean order | Move |
| --- | --- | --- | --- | --- |
| 120 | 0.0 | 32.449 | 0.99 | 0.00 |
| 160 | 9.1 | 32.537 | 0.98 | 0.00 |
| 199 | 20.3 | 32.569 | 0.98 | 0.00 |
| 239 | 34.2 | 32.772 | 0.97 | 0.00 |
| 279 | 43.6 | 32.932 | 0.95 | 0.00 |
| 319 | 51.6 | 32.808 | 0.96 | 0.00 |
| 358 | 59.9 | 32.910 | 0.93 | 0.01 |
| 398 | 72.0 | 33.165 | 0.90 | 0.01 |
| 438 | 84.6 | 33.469 | 0.85 | 0.02 |
| 478 | 92.7 | 33.694 | 0.86 | 0.01 |
| 518 | 113.0 | 33.845 | 0.83 | 0.02 |
| 557 | 116.0 | 33.603 | 0.82 | 0.01 |
| 597 | 121.0 | 33.418 | 0.80 | 0.03 |
| 637 | 128.2 | 33.678 | 0.76 | 0.04 |
| 677 | 151.5 | 34.330 | 0.76 | 0.03 |
| 716 | 153.0 | 34.048 | 0.73 | 0.04 |
| 756 | 176.2 | 34.910 | 0.67 | 0.08 |
| 796 | 189.5 | 35.198 | 0.66 | 0.10 |
| 836 | 177.2 | 34.464 | 0.69 | 0.05 |
| 876 | 209.6 | 34.597 | 0.65 | 0.05 |
| 915 | 206.9 | 34.995 | 0.63 | 0.11 |
| 955 | 227.4 | 35.447 | 0.63 | 0.11 |
| 995 | 238.4 | 35.599 | 0.61 | 0.16 |
| 1035 | 244.9 | 35.541 | 0.63 | 0.10 |
| 1074 | 292.1 | 35.962 | 0.61 | 0.07 |
| 1114 | 284.3 | 35.807 | 0.57 | 0.19 |
| 1154 | 307.4 | 36.003 | 0.53 | 0.21 |
| 1194 | 326.6 | 36.009 | 0.53 | 0.38 |
| 1234 | 328.0 | 36.151 | 0.55 | 0.27 |
| 1273 | 334.7 | 36.004 | 0.50 | 0.19 |
| 1313 | 368.3 | 36.957 | 0.39 | 0.29 |
| 1353 | 383.1 | 38.423 | 0.20 | 1.36 |
| 1393 | 446.4 | 39.291 | 0.08 | 1.05 |
| 1433 | 473.2 | 40.183 | 0.03 | 2.98 |
| 1472 | 477.6 | 40.449 | 0.01 | 3.00 |
| 1512 | 517.9 | 41.362 | 0.03 | 3.50 |
| 1552 | 512.6 | 42.170 | 0.01 | 4.56 |
| 1592 | 530.1 | 41.356 | 0.01 | 3.64 |

Another run, with the order's mean over the atoms, and the least move among the elements:

| T (K) | Enthalpy (meV/atom) | V (Å³/atom) | Mean order | Move |
| --- | --- | --- | --- | --- |
| 120 | 0.0 | 32.605 | 0.99 | 0.00 |
| 160 | 9.1 | 32.535 | 0.98 | 0.00 |
| 199 | 21.8 | 32.740 | 0.97 | 0.00 |
| 239 | 31.1 | 32.843 | 0.96 | 0.00 |
| 279 | 38.9 | 32.819 | 0.97 | 0.00 |
| 319 | 51.6 | 32.967 | 0.96 | 0.00 |
| 358 | 56.1 | 32.838 | 0.96 | 0.00 |
| 398 | 65.9 | 33.012 | 0.95 | 0.00 |
| 438 | 83.2 | 32.943 | 0.95 | 0.00 |
| 478 | 100.0 | 33.659 | 0.92 | 0.01 |
| 518 | 96.6 | 33.661 | 0.90 | 0.03 |
| 557 | 107.4 | 33.959 | 0.89 | 0.02 |
| 597 | 121.6 | 34.256 | 0.89 | 0.01 |
| 637 | 129.0 | 33.868 | 0.88 | 0.01 |
| 677 | 131.3 | 33.746 | 0.88 | 0.01 |
| 716 | 150.0 | 34.038 | 0.90 | 0.01 |
| 756 | 149.1 | 34.076 | 0.90 | 0.02 |
| 796 | 179.2 | 34.807 | 0.86 | 0.02 |
| 836 | 184.6 | 34.966 | 0.84 | 0.03 |
| 876 | 195.5 | 35.082 | 0.84 | 0.04 |
| 915 | 215.5 | 35.208 | 0.82 | 0.03 |
| 955 | 220.8 | 35.157 | 0.85 | 0.03 |
| 995 | 224.2 | 34.876 | 0.84 | 0.03 |
| 1035 | 234.4 | 34.951 | 0.84 | 0.03 |
| 1074 | 255.3 | 34.797 | 0.83 | 0.02 |
| 1114 | 269.4 | 35.407 | 0.82 | 0.03 |
| 1154 | 282.0 | 35.445 | 0.78 | 0.03 |
| 1194 | 302.5 | 36.290 | 0.80 | 0.04 |
| 1234 | 300.9 | 35.346 | 0.76 | 0.03 |
| 1273 | 341.0 | 35.300 | 0.72 | 0.07 |
| 1313 | 350.2 | 35.716 | 0.66 | 0.06 |
| 1353 | 367.4 | 36.521 | 0.59 | 0.21 |
| 1393 | 387.8 | 36.695 | 0.45 | 0.58 |
| 1433 | 440.1 | 38.296 | 0.24 | 1.95 |
| 1472 | 423.5 | 39.247 | 0.16 | 1.98 |
| 1512 | 427.8 | 39.545 | 0.10 | 1.79 |
| 1552 | 468.8 | 41.379 | 0.04 | 2.21 |
| 1592 | 507.7 | 41.120 | 0.03 | 2.51 |
| 1631 | 523.2 | 41.088 | 0.03 | 2.79 |
| 1671 | 517.2 | 40.233 | 0.02 | 4.28 |

Read in the same way, the runs give:

| Run | Order lost (K) | Flows (K) |
| --- | --- | --- |
| 1 | 1393 | 1393 |
| 2 | 1353 | 1433 |
| 3 | 1433 | 1433 |

Over 3 independent heating runs the order was lost at 1393 ± 23 K. That error is the runs' scatter, and leaves out the potential's own. It is the standard error of the mean, or half the step between rows if that is larger.

### The crystal beside its own melt

A second copy of the box was melted, and cooled to 990 K. That melt and the crystal were each followed there for 4 ps at zero pressure. The enthalpy is from the crystal at rest. Errors are from five blocks, and are doubled, since blocks so short are correlated.

|  | Enthalpy (meV/atom) | V (Å³/atom) |
| --- | --- | --- |
| Crystal | 258.6 ± 4.4 | 34.837 ± 0.353 |
| Melt | 339.8 ± 7.3 | 38.741 ± 0.332 |

So the heat of melting at that temperature is 339.8 − 258.6 = 81 ± 9 meV per atom, and the volume changes by 38.741/34.837 − 1 = 11%. A melt that is thick at that temperature may not have had time to settle, which those errors leave out.

A surface takes away the barrier to melting, so such a melt was stacked on a slab of the crystal 30.4 Å thick, cut across the b axis where that leaves the least dipole. That gave 360 atoms, 48.4 Å long, with two interfaces of 279 Å². Copies settled for 2 ps at each temperature and then ran for 20 ps at zero pressure. Melting takes up heat and freezing gives it out, so the enthalpy shows which side grows. The table has it in meV per atom, from the mean of each run's first three values.

| Time (ps) | 800 K | 900 K | 1000 K | 1100 K | 1200 K | 1300 K |
| --- | --- | --- | --- | --- | --- | --- |
| 0.5 | -2.2 | -0.7 | 4.2 | -12.1 | -0.6 | -4.6 |
| 1.5 | 2.0 | -3.0 | 2.4 | 1.7 | -1.7 | -6.3 |
| 2.5 | 0.2 | 3.7 | -6.6 | 10.4 | 2.3 | 10.9 |
| 3.5 | -4.2 | -6.9 | -13.5 | -1.0 | -10.5 | 10.0 |
| 4.5 | 1.9 | -16.5 | -16.3 | -15.4 | -1.8 | 15.4 |
| 5.5 | -7.7 | -14.9 | -23.2 | -23.0 | 2.8 | 20.9 |
| 6.5 | -23.9 | -17.9 | -27.7 | -40.4 | -5.0 | 18.9 |
| 7.5 | -15.8 | -22.5 | -29.2 | -26.1 | -8.5 | -0.4 |
| 8.5 | -13.8 | -19.0 | -27.7 | -36.9 | -19.2 | 15.9 |
| 9.5 | -11.5 | -26.0 | -20.4 | -27.0 | -19.9 | 24.6 |
| 10.5 | -7.8 | -26.2 | -30.3 | -15.2 | -9.2 | 17.3 |
| 11.5 | -22.4 | -21.5 | -39.9 | -12.4 | -11.5 | 7.4 |
| 12.5 | -18.2 | -29.3 | -43.3 | -8.5 | -7.9 | 12.6 |
| 13.5 | -21.6 | -27.9 | -35.0 | -3.3 | 2.7 | 9.5 |
| 14.5 | -27.4 | -32.2 | -28.5 | -2.4 | -12.2 | 3.2 |
| 15.5 | -28.1 | -27.4 | -23.2 | -13.2 | -16.2 | 8.2 |
| 16.5 | -27.2 | -15.6 | -31.3 | -14.9 | -6.7 | -2.1 |
| 17.5 | -35.3 | -18.1 | -47.1 | -10.8 | 3.8 | 4.9 |
| 18.5 | -32.1 | -22.2 | -41.0 | -14.8 | 11.5 | -1.5 |
| 19.5 | -28.7 | -28.2 | -40.9 | -23.0 | 6.9 | -6.6 |

The mean of the last three values, over the heat of melting of 81 meV per atom, is the run's rise, which is about the share of the box that melted between those times. It misses what melted sooner, so it can be small in a hot run whose slab has gone. Its error is from the scatter between successive values, taken 1.6 times since they are correlated. The table also gives the share of each element's atoms in the slab that ended within 1.5 Å of where they began, and the share of the melt's atoms within 0.7 Å of the crystal's lattice, carried on beyond its faces, at the start and at the end. A run melts if its rise is over 6% and over twice its error. If instead no element kept 30% of its places, its slab counts as gone, by melting while it settled, provided that a colder run melted. Otherwise it has only left its places, as sliding would do too. It grows if half the melt ends on the lattice, or if the enthalpy fell by 6% and the share on the lattice rose by 10 points, since a cold melt also gives out heat by relaxing.

| T (K) | Rise (%) | V kept (%) | Sr kept (%) | Po kept (%) | Melt on the lattice (%) | Verdict |
| --- | --- | --- | --- | --- | --- | --- |
| 800 | -39 ± 8 | 67 | 100 | 94 | 3 to 4 | steady |
| 900 | -28 ± 7 | 56 | 100 | 96 | 1 to 3 | steady |
| 1000 | -53 ± 8 | 52 | 94 | 85 | 4 to 3 | steady |
| 1100 | -20 ± 11 | 23 | 48 | 44 | 1 to 4 | steady |
| 1200 | 9 ± 9 | 42 | 73 | 60 | 4 to 4 | steady |
| 1300 | -1 ± 10 | 4 | 4 | 4 | 3 to 2 | left its places |

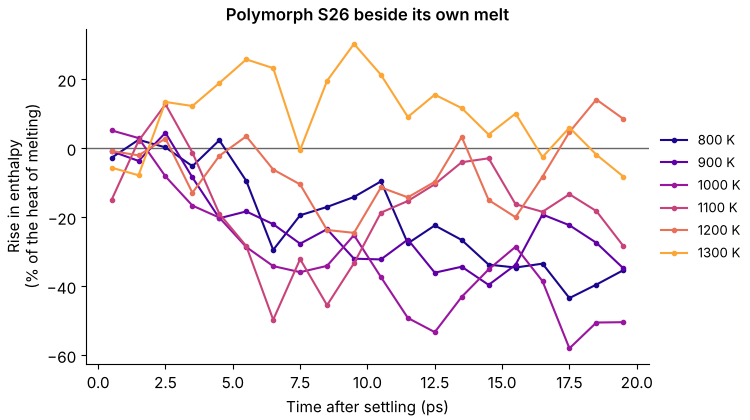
The enthalpy of a box of polymorph S26 and its melt against time, at 6 temperatures, from each run's start and as a share of the heat of melting. A rising line is melting, and a falling one is growth or a relaxing melt. A level line is a slab that neither melts nor grows, or one that has already gone.

Beside its own melt the slab's atoms left their places from 1300 K, but with no clear rise in the enthalpy. That may be melting, sliding or a change of structure, so the test gave no firm bound. A complex crystal grows far more slowly than it melts, and a slab this thin can melt a little below the bulk. This is melting to a liquid of the same composition, and a real sample may first split into other compounds, which takes longer than any of these runs.

### Runs at fixed temperatures

Independent runs began from the crystal at rest. Each settled for 5 ps and was measured for 10 ps at zero pressure, and then ran for 10 ps in its mean cell with a weak thermostat, so that the vibrations are undisturbed. The temperatures were chosen from the runs above. The enthalpy is measured from the crystal at rest, and errors are from five blocks, taken 1.5 times since blocks so short are correlated.

| T set (K) | T found (K) | Enthalpy (meV/atom) | V (Å³/atom) | a (Å) | b (Å) | c (Å) | α (°) | β (°) | γ (°) |
| --- | --- | --- | --- | --- | --- | --- | --- | --- | --- |
| 300 | 293 | 70.8 ± 1.5 | 33.142 ± 0.102 | 9.531 ± 0.023 | 14.761 ± 0.052 | 14.946 ± 0.052 | 91.02 ± 0.27 | 108.92 ± 0.19 | 90.04 ± 0.30 |
| 500 | 493 | 124.0 ± 5.1 | 33.758 ± 0.129 | 9.618 ± 0.107 | 15.006 ± 0.067 | 14.809 ± 0.054 | 89.39 ± 0.20 | 108.50 ± 0.44 | 91.59 ± 0.44 |
| 700 | 697 | 176.2 ± 4.6 | 34.104 ± 0.162 | 9.535 ± 0.021 | 14.988 ± 0.054 | 15.067 ± 0.072 | 89.49 ± 0.31 | 108.11 ± 0.32 | 90.35 ± 0.30 |
| 900 | 901 | 241.8 ± 6.2 | 35.062 ± 0.100 | 9.705 ± 0.057 | 15.153 ± 0.056 | 15.091 ± 0.099 | 90.17 ± 0.58 | 108.49 ± 0.66 | 90.02 ± 0.69 |
| 1100 | 1102 | 313.6 ± 3.3 | 35.746 ± 0.258 | 9.648 ± 0.055 | 15.102 ± 0.067 | 15.564 ± 0.098 | 88.95 ± 0.36 | 108.81 ± 0.52 | 89.11 ± 0.65 |

A run that is still changing shows a drift. These are successive tenths of each measured stretch, as the enthalpy in meV per atom and V in Å³ per atom.

| Tenth | 300 K | 500 K | 700 K | 900 K | 1100 K |
| --- | --- | --- | --- | --- | --- |
| 1 | 77.3, 32.938 | 125.9, 33.657 | 194.7, 34.575 | 243.8, 35.150 | 321.3, 36.234 |
| 2 | 71.7, 33.004 | 132.5, 34.136 | 180.1, 34.322 | 234.6, 35.085 | 318.4, 35.911 |
| 3 | 73.1, 33.113 | 134.9, 34.102 | 174.9, 33.877 | 231.2, 35.204 | 311.4, 35.588 |
| 4 | 70.7, 33.008 | 131.9, 33.913 | 179.3, 33.971 | 225.1, 34.827 | 320.2, 35.481 |
| 5 | 69.4, 33.182 | 128.2, 33.716 | 173.4, 34.064 | 240.3, 34.784 | 316.7, 35.956 |
| 6 | 67.6, 33.444 | 119.1, 33.339 | 165.0, 34.046 | 244.1, 35.128 | 304.7, 36.138 |
| 7 | 70.0, 33.237 | 117.5, 33.796 | 177.2, 34.232 | 241.1, 34.888 | 296.4, 35.835 |
| 8 | 69.8, 33.322 | 111.5, 33.482 | 174.0, 34.297 | 247.9, 34.952 | 310.2, 35.885 |
| 9 | 67.9, 33.188 | 119.5, 33.908 | 174.4, 33.929 | 255.6, 35.071 | 332.3, 35.603 |
| 10 | 70.4, 33.039 | 120.6, 33.603 | 169.5, 33.796 | 252.3, 35.510 | 304.8, 35.059 |

Straight lines were put through the runs at 300 and 500 K. They take the two coldest runs, and further ones for as long as the framework stands, no element diffuses and the relaxed frame stays within 3 meV per atom of the coldest's (below). A line's slope is Σ (T − T̄) y / Σ (T − T̄)², where T is the temperature found and Σ (T − T̄)² = 20000 K². With y = ln V, the volume's expansion is 1.840/20000 = 92 ± 24 × 10⁻⁶/K. The same for a, b and c gives 46 ± 57, 82 ± 28 and -46 ± 25 × 10⁻⁶/K. With y the enthalpy in meV, the heat capacity is 5320/20000 = 0.2660 meV/K per atom, or 3.09 ± 0.31 k. The errors are from the blocks' errors, or from the points' scatter about the line where that is larger. These are means over that range with classical nuclei, and a classical harmonic crystal has exactly 3 k. Here the frame from 500 K relaxes to 4.0 meV per atom below that from 300 K, so the slopes need not be those of the undisturbed crystal at 300 K.

### Whether it survives

The last frame of each run was relaxed at 0 K, cell and all. A crystal that only vibrated returns to its starting energy, one that gathered defects ends above it, and an end below it is a lower structure or distortion that this box can hold. The framework counts as standing if the order's mean over the atoms is over 0.2 and some element's is over 0.3.

| T (K) | V order | Sr order | Po order | Mean order | Relaxed energy (meV/atom) | Relaxed V (Å³/atom) | Atoms off their sites |
| --- | --- | --- | --- | --- | --- | --- | --- |
| 300 | 0.82 | 0.96 | 0.97 | 0.94 | -8.5 | 32.676 | 10 V, 6 Po |
| 500 | 0.66 | 0.94 | 0.90 | 0.86 | -12.4 | 32.785 | 10 V, 8 Po |
| 700 | 0.73 | 0.90 | 0.87 | 0.85 | -14.8 | 32.689 | 10 V, 7 Po |
| 900 | 0.46 | 0.84 | 0.73 | 0.70 | -12.4 | 32.938 | 16 V, 13 Po |
| 1100 | 0.29 | 0.64 | 0.51 | 0.49 | 1.0 | 33.102 | 18 V, 1 Sr, 21 Po |

The framework stood for 25 ps at 300, 500, 700, 900 and 1100 K. That from 700 K ended 14.8 meV per atom below the starting structure, with 17 atoms more than 0.7 Å from any starting site of their element, and 300, 500 and 900 K gave a lower state too. That from 1100 K ended 1.0 meV per atom above the starting structure, with 40 atoms more than 0.7 Å from any starting site of their element. Most V atoms were at some time over 1 Å from their first site at 900 and 1100 K, though no D was resolved. Wide swings, groups that turn or tilt, and a few hops can each do that. No element's own diffusion was resolved while the framework stood.

### Thermal motion

The atoms' paths were followed over the last 20 ps of each run.

The mean squared displacement of V, in Å²:

| Time (ps) | 300 K | 500 K | 700 K | 900 K | 1100 K |
| --- | --- | --- | --- | --- | --- |
| 0.05 | 0.027 | 0.049 | 0.062 | 0.087 | 0.110 |
| 0.10 | 0.048 | 0.091 | 0.117 | 0.172 | 0.225 |
| 0.15 | 0.051 | 0.099 | 0.133 | 0.192 | 0.251 |
| 0.20 | 0.065 | 0.121 | 0.164 | 0.220 | 0.281 |
| 0.31 | 0.096 | 0.179 | 0.233 | 0.296 | 0.378 |
| 0.51 | 0.121 | 0.231 | 0.286 | 0.378 | 0.474 |
| 0.82 | 0.130 | 0.252 | 0.320 | 0.448 | 0.557 |
| 1.27 | 0.119 | 0.218 | 0.298 | 0.414 | 0.598 |
| 1.99 | 0.147 | 0.245 | 0.304 | 0.405 | 0.631 |
| 3.01 | 0.146 | 0.262 | 0.345 | 0.496 | 0.702 |
| 3.98 | 0.169 | 0.295 | 0.356 | 0.519 | 0.745 |
| 5.00 | 0.190 | 0.323 | 0.376 | 0.565 | 0.808 |
| 6.02 | 0.206 | 0.335 | 0.414 | 0.632 | 0.883 |
| 6.99 | 0.229 | 0.348 | 0.452 | 0.704 | 0.849 |
| 8.01 | 0.239 | 0.376 | 0.482 | 0.664 | 0.828 |

The mean squared displacement of Sr, in Å²:

| Time (ps) | 300 K | 500 K | 700 K | 900 K | 1100 K |
| --- | --- | --- | --- | --- | --- |
| 0.05 | 0.021 | 0.033 | 0.050 | 0.064 | 0.076 |
| 0.10 | 0.068 | 0.107 | 0.164 | 0.212 | 0.252 |
| 0.15 | 0.112 | 0.179 | 0.275 | 0.363 | 0.434 |
| 0.20 | 0.132 | 0.216 | 0.335 | 0.459 | 0.563 |
| 0.31 | 0.117 | 0.206 | 0.325 | 0.495 | 0.674 |
| 0.51 | 0.139 | 0.237 | 0.351 | 0.527 | 0.805 |
| 0.82 | 0.107 | 0.194 | 0.288 | 0.461 | 0.827 |
| 1.27 | 0.100 | 0.187 | 0.281 | 0.446 | 0.858 |
| 1.99 | 0.116 | 0.188 | 0.296 | 0.467 | 0.865 |
| 3.01 | 0.108 | 0.193 | 0.312 | 0.478 | 0.968 |
| 3.98 | 0.115 | 0.199 | 0.289 | 0.460 | 1.014 |
| 5.00 | 0.114 | 0.187 | 0.291 | 0.468 | 1.138 |
| 6.02 | 0.117 | 0.194 | 0.288 | 0.477 | 1.231 |
| 6.99 | 0.112 | 0.187 | 0.287 | 0.481 | 1.220 |
| 8.01 | 0.112 | 0.191 | 0.311 | 0.474 | 1.363 |

The mean squared displacement of Po, in Å²:

| Time (ps) | 300 K | 500 K | 700 K | 900 K | 1100 K |
| --- | --- | --- | --- | --- | --- |
| 0.05 | 0.009 | 0.016 | 0.022 | 0.029 | 0.035 |
| 0.10 | 0.032 | 0.055 | 0.077 | 0.101 | 0.122 |
| 0.15 | 0.061 | 0.106 | 0.146 | 0.193 | 0.236 |
| 0.20 | 0.088 | 0.155 | 0.214 | 0.285 | 0.352 |
| 0.31 | 0.123 | 0.221 | 0.300 | 0.415 | 0.533 |
| 0.51 | 0.123 | 0.238 | 0.311 | 0.482 | 0.664 |
| 0.82 | 0.113 | 0.226 | 0.300 | 0.480 | 0.708 |
| 1.27 | 0.098 | 0.197 | 0.262 | 0.443 | 0.712 |
| 1.99 | 0.118 | 0.211 | 0.279 | 0.438 | 0.696 |
| 3.01 | 0.107 | 0.216 | 0.293 | 0.465 | 0.765 |
| 3.98 | 0.119 | 0.219 | 0.278 | 0.452 | 0.782 |
| 5.00 | 0.127 | 0.219 | 0.281 | 0.478 | 0.864 |
| 6.02 | 0.123 | 0.228 | 0.295 | 0.496 | 0.880 |
| 6.99 | 0.128 | 0.228 | 0.288 | 0.520 | 0.888 |
| 8.01 | 0.122 | 0.243 | 0.304 | 0.475 | 0.859 |

U is the variance of an atom's position along one direction, for the atoms that kept to one site, with their mean position over each picosecond within 1 Å of it, and B = 8π²U is the thermal factor that diffraction would measure. Their errors are from the scatter among copies of one site, and from how far the run was off its temperature, and are doubled, since the copies don't move independently. The counts and the furthest move compare an atom's mean position in the last picosecond with that in the first, so they leave out vibration and fast turning. D is a sixth of the slope of the mean squared displacement, between a tenth and four tenths of the run. It is resolved if it's over three times its error, from resampling the atoms, and ten atoms went beyond 2 Å, or if it's over twice its error and five went beyond 6 Å. The element then diffuses if two went beyond 6 Å, and otherwise D is an upper limit. Short of that, it changes place if any atom went beyond 2 Å, and strays if over a quarter of its atoms didn't keep to one site. Otherwise it vibrates, off its site if half its atoms ended over 0.5 Å from any.

| T (K) | Element | Atoms | Kept one site | Median from a site (Å) | U (Å²) | B (Å²) | Over 2 Å | Over 6 Å | Furthest (Å) | D (cm²/s) | Verdict |
| --- | --- | --- | --- | --- | --- | --- | --- | --- | --- | --- | --- |
| 300 | V | 24 | 18 | 0.52 | 0.0231 ± 0.0047 | 1.82 ± 0.37 | 1 | 0 | 2.0 | not resolved | changes place |
| 300 | Sr | 24 | 24 | 0.15 | 0.0186 ± 0.0011 | 1.46 ± 0.09 | 0 | 0 | 0.2 | not resolved | vibrates |
| 300 | Po | 72 | 69 | 0.24 | 0.0196 ± 0.0015 | 1.55 ± 0.12 | 0 | 0 | 1.0 | not resolved | vibrates |
| 500 | V | 24 | 16 | 0.64 | 0.0443 ± 0.0048 | 3.50 ± 0.38 | 0 | 0 | 1.6 | not resolved | strays |
| 500 | Sr | 24 | 24 | 0.19 | 0.0322 ± 0.0019 | 2.54 ± 0.15 | 0 | 0 | 0.4 | not resolved | vibrates |
| 500 | Po | 72 | 66 | 0.27 | 0.0353 ± 0.0016 | 2.79 ± 0.13 | 0 | 0 | 1.2 | not resolved | vibrates |
| 700 | V | 24 | 15 | 0.60 | 0.0480 ± 0.0113 | 3.79 ± 0.90 | 1 | 0 | 2.0 | not resolved | changes place |
| 700 | Sr | 24 | 24 | 0.18 | 0.0490 ± 0.0023 | 3.87 ± 0.18 | 0 | 0 | 0.2 | not resolved | vibrates |
| 700 | Po | 72 | 69 | 0.29 | 0.0466 ± 0.0036 | 3.68 ± 0.29 | 0 | 0 | 1.0 | not resolved | vibrates |
| 900 | V | 24 | 10 | 1.04 | 0.0613 ± 0.0125 | 4.84 ± 0.99 | 1 | 0 | 2.2 | not resolved | changes place |
| 900 | Sr | 24 | 23 | 0.28 | 0.0781 ± 0.0040 | 6.17 ± 0.32 | 0 | 0 | 0.7 | not resolved | vibrates |
| 900 | Po | 72 | 60 | 0.39 | 0.0674 ± 0.0030 | 5.32 ± 0.24 | 0 | 0 | 2.0 | not resolved | vibrates |
| 1100 | V | 24 | 2 | 1.14 | none | none | 0 | 0 | 1.6 | not resolved | strays |
| 1100 | Sr | 24 | 18 | 0.52 | 0.1207 ± 0.0071 | 9.53 ± 0.56 | 2 | 0 | 5.6 | not resolved | changes place |
| 1100 | Po | 72 | 42 | 0.66 | 0.1064 ± 0.0048 | 8.40 ± 0.38 | 1 | 0 | 2.9 | not resolved | changes place |

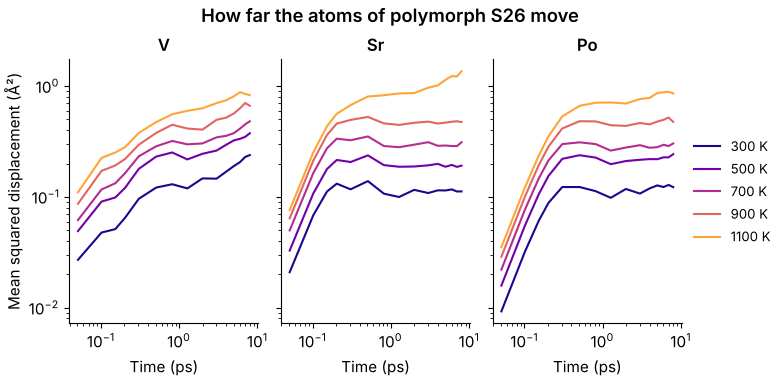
Each element's mean squared displacement against time in polymorph S26, with no defects put in. A level line is bounded motion, such as vibration or a group's turning, and one that keeps rising is hopping, diffusion or the sliding of layers or chains.

### Radial distributions

g(r) is the density of one element's atoms at a distance r from another's, over their mean density. It was gathered in the mean cell in steps of 0.05 Å, and is printed in steps of 0.1 Å from the first that isn't empty.

At 300 K:

| r (Å) | V–V | V–Sr | V–Po | Sr–Sr | Sr–Po | Po–Po |
| --- | --- | --- | --- | --- | --- | --- |
| 2.05 | 0.62 | 0 | 0 | 0 | 0 | 0 |
| 2.15 | 3.77 | 0 | 0 | 0 | 0 | 0 |
| 2.25 | 7.89 | 0 | 0 | 0 | 0 | 0 |
| 2.35 | 7.40 | 0 | 0 | 0 | 0 | 0 |
| 2.45 | 6.36 | 0 | 0.01 | 0 | 0 | 0 |
| 2.55 | 6.08 | 0 | 0.70 | 0 | 0 | 0 |
| 2.65 | 5.04 | 0 | 5.48 | 0 | 0 | 0 |
| 2.75 | 6.72 | 0 | 8.46 | 0 | 0 | 0 |
| 2.85 | 6.77 | 0 | 5.57 | 0 | 0 | 0 |
| 2.95 | 5.57 | 0 | 2.10 | 0 | 0 | 0 |
| 3.05 | 3.13 | 0 | 0.92 | 0 | 0.02 | 0.09 |
| 3.15 | 1.56 | 0 | 0.68 | 0 | 0.23 | 0.65 |
| 3.25 | 0.88 | 0 | 0.35 | 0 | 1.41 | 1.19 |
| 3.35 | 0.28 | 0 | 0.27 | 0 | 3.75 | 1.60 |
| 3.45 | 0.15 | 0 | 0.20 | 0 | 6.24 | 1.30 |
| 3.55 | 0.03 | 0 | 0.15 | 0 | 6.65 | 0.89 |
| 3.65 | 0.07 | 0.02 | 0.16 | 0 | 5.62 | 0.79 |
| 3.75 | 0 | 0.06 | 0.22 | 0 | 3.56 | 0.75 |
| 3.85 | 0.09 | 0.28 | 0.22 | 0 | 1.87 | 0.97 |
| 3.95 | 0.11 | 0.62 | 0.41 | 0 | 0.95 | 1.25 |
| 4.05 | 0.37 | 1.23 | 0.54 | 0 | 0.38 | 1.57 |
| 4.15 | 0.46 | 2.00 | 0.95 | 0.13 | 0.18 | 2.04 |
| 4.25 | 0.39 | 2.10 | 1.09 | 0.22 | 0.04 | 2.39 |
| 4.35 | 0.63 | 2.02 | 1.00 | 0.69 | 0.03 | 2.34 |
| 4.45 | 1.08 | 1.63 | 0.85 | 1.71 | 0 | 2.31 |
| 4.55 | 1.00 | 1.38 | 0.69 | 2.57 | 0.01 | 2.44 |
| 4.65 | 1.24 | 0.82 | 0.79 | 4.51 | 0.01 | 2.09 |
| 4.75 | 0.90 | 0.66 | 0.64 | 5.55 | 0.02 | 1.95 |
| 4.85 | 0.88 | 0.29 | 0.80 | 3.87 | 0.02 | 1.44 |
| 4.95 | 0.92 | 0.18 | 0.72 | 2.38 | 0.04 | 0.99 |
| 5.05 | 0.73 | 0.30 | 0.85 | 1.14 | 0.03 | 0.57 |
| 5.15 | 0.55 | 0.59 | 1.06 | 0.60 | 0.06 | 0.32 |
| 5.25 | 0.67 | 0.80 | 1.20 | 0.11 | 0.09 | 0.23 |
| 5.35 | 0.62 | 1.21 | 1.36 | 0.02 | 0.14 | 0.19 |
| 5.45 | 0.83 | 0.95 | 1.36 | 0.01 | 0.27 | 0.16 |
| 5.55 | 1.16 | 1.19 | 1.37 | 0 | 0.50 | 0.14 |
| 5.65 | 1.49 | 1.25 | 1.19 | 0 | 0.96 | 0.09 |
| 5.75 | 1.30 | 1.33 | 1.05 | 0 | 1.59 | 0.08 |
| 5.85 | 1.55 | 1.20 | 0.84 | 0.01 | 2.31 | 0.09 |
| 5.95 | 1.39 | 1.29 | 0.81 | 0.14 | 2.63 | 0.14 |

At 500 K:

| r (Å) | V–V | V–Sr | V–Po | Sr–Sr | Sr–Po | Po–Po |
| --- | --- | --- | --- | --- | --- | --- |
| 1.95 | 0.11 | 0 | 0 | 0 | 0 | 0 |
| 2.05 | 0.95 | 0 | 0 | 0 | 0 | 0 |
| 2.15 | 4.61 | 0 | 0 | 0 | 0 | 0 |
| 2.25 | 7.50 | 0 | 0 | 0 | 0 | 0 |
| 2.35 | 7.63 | 0 | 0 | 0 | 0 | 0 |
| 2.45 | 6.28 | 0 | 0.10 | 0 | 0 | 0 |
| 2.55 | 7.25 | 0 | 1.13 | 0 | 0 | 0 |
| 2.65 | 5.04 | 0 | 4.49 | 0 | 0 | 0 |
| 2.75 | 5.75 | 0 | 6.79 | 0 | 0 | 0 |
| 2.85 | 7.32 | 0 | 5.38 | 0 | 0 | 0 |
| 2.95 | 7.21 | 0 | 3.37 | 0 | 0 | 0.03 |
| 3.05 | 5.16 | 0 | 1.66 | 0 | 0.07 | 0.20 |
| 3.15 | 2.09 | 0 | 0.93 | 0 | 0.53 | 0.67 |
| 3.25 | 1.49 | 0 | 0.42 | 0 | 1.87 | 1.23 |
| 3.35 | 0.83 | 0 | 0.29 | 0 | 4.01 | 1.49 |
| 3.45 | 0.64 | 0 | 0.16 | 0 | 5.13 | 1.28 |
| 3.55 | 0.53 | 0 | 0.19 | 0 | 5.75 | 1.03 |
| 3.65 | 0.34 | 0.15 | 0.20 | 0 | 4.90 | 0.95 |
| 3.75 | 0.26 | 0.16 | 0.22 | 0 | 3.56 | 0.97 |
| 3.85 | 0.09 | 0.30 | 0.28 | 0 | 2.21 | 1.05 |
| 3.95 | 0.23 | 0.65 | 0.41 | 0 | 1.37 | 1.30 |
| 4.05 | 0.33 | 0.84 | 0.57 | 0.05 | 0.82 | 1.35 |
| 4.15 | 0.47 | 1.21 | 0.81 | 0.23 | 0.42 | 1.68 |
| 4.25 | 0.35 | 1.33 | 1.02 | 0.84 | 0.22 | 1.91 |
| 4.35 | 0.57 | 1.58 | 0.95 | 1.16 | 0.08 | 2.05 |
| 4.45 | 0.88 | 1.36 | 0.84 | 2.24 | 0.06 | 2.17 |
| 4.55 | 0.93 | 1.38 | 0.76 | 2.92 | 0.05 | 2.23 |
| 4.65 | 0.81 | 1.06 | 0.62 | 3.79 | 0.04 | 2.01 |
| 4.75 | 0.76 | 0.95 | 0.68 | 3.59 | 0.02 | 1.89 |
| 4.85 | 0.84 | 0.79 | 0.66 | 3.08 | 0.05 | 1.49 |
| 4.95 | 1.11 | 0.66 | 0.76 | 2.19 | 0.07 | 1.21 |
| 5.05 | 0.68 | 0.63 | 0.76 | 1.81 | 0.09 | 0.92 |
| 5.15 | 0.96 | 0.72 | 1.07 | 0.88 | 0.14 | 0.62 |
| 5.25 | 0.86 | 0.59 | 1.17 | 0.49 | 0.17 | 0.46 |
| 5.35 | 0.91 | 0.78 | 1.32 | 0.42 | 0.27 | 0.28 |
| 5.45 | 0.95 | 0.86 | 1.38 | 0.18 | 0.45 | 0.21 |
| 5.55 | 0.83 | 1.03 | 1.39 | 0.03 | 0.77 | 0.18 |
| 5.65 | 1.15 | 1.13 | 1.23 | 0 | 0.93 | 0.17 |
| 5.75 | 1.11 | 1.19 | 1.08 | 0.01 | 1.47 | 0.14 |
| 5.85 | 0.82 | 1.50 | 0.98 | 0.10 | 1.85 | 0.14 |
| 5.95 | 0.96 | 1.30 | 0.99 | 0.14 | 2.12 | 0.16 |

At 700 K:

| r (Å) | V–V | V–Sr | V–Po | Sr–Sr | Sr–Po | Po–Po |
| --- | --- | --- | --- | --- | --- | --- |
| 1.75 | 0.14 | 0 | 0 | 0 | 0 | 0 |
| 1.85 | 0 | 0 | 0 | 0 | 0 | 0 |
| 1.95 | 0.12 | 0 | 0 | 0 | 0 | 0 |
| 2.05 | 0.53 | 0 | 0 | 0 | 0 | 0 |
| 2.15 | 3.48 | 0 | 0 | 0 | 0 | 0 |
| 2.25 | 7.58 | 0 | 0 | 0 | 0 | 0 |
| 2.35 | 8.62 | 0 | 0.01 | 0 | 0 | 0 |
| 2.45 | 7.52 | 0 | 0.15 | 0 | 0 | 0 |
| 2.55 | 7.10 | 0 | 1.65 | 0 | 0 | 0 |
| 2.65 | 5.74 | 0 | 4.62 | 0 | 0 | 0 |
| 2.75 | 6.39 | 0 | 6.37 | 0 | 0 | 0.01 |
| 2.85 | 6.33 | 0 | 5.11 | 0 | 0 | 0.02 |
| 2.95 | 5.77 | 0 | 3.27 | 0 | 0.01 | 0.07 |
| 3.05 | 3.90 | 0 | 1.70 | 0 | 0.33 | 0.28 |
| 3.15 | 2.29 | 0 | 0.92 | 0 | 0.98 | 0.78 |
| 3.25 | 0.72 | 0 | 0.55 | 0 | 2.12 | 1.01 |
| 3.35 | 0.41 | 0 | 0.26 | 0 | 3.78 | 1.24 |
| 3.45 | 0.11 | 0 | 0.35 | 0 | 4.52 | 1.18 |
| 3.55 | 0 | 0.02 | 0.26 | 0 | 4.65 | 1.11 |
| 3.65 | 0.10 | 0.09 | 0.24 | 0 | 4.10 | 0.95 |
| 3.75 | 0.06 | 0.16 | 0.20 | 0 | 3.46 | 1.01 |
| 3.85 | 0.15 | 0.58 | 0.37 | 0 | 2.61 | 1.14 |
| 3.95 | 0.14 | 0.82 | 0.41 | 0.06 | 1.70 | 1.44 |
| 4.05 | 0.33 | 1.06 | 0.56 | 0.22 | 1.08 | 1.45 |
| 4.15 | 0.44 | 1.46 | 0.78 | 0.50 | 0.66 | 1.66 |
| 4.25 | 0.52 | 1.53 | 0.85 | 0.48 | 0.45 | 1.83 |
| 4.35 | 0.88 | 1.56 | 0.89 | 1.46 | 0.28 | 1.99 |
| 4.45 | 1.16 | 1.48 | 0.91 | 1.80 | 0.13 | 1.95 |
| 4.55 | 1.01 | 1.40 | 0.79 | 2.62 | 0.08 | 2.23 |
| 4.65 | 0.94 | 1.15 | 0.73 | 3.45 | 0.04 | 2.01 |
| 4.75 | 0.72 | 0.68 | 0.67 | 3.19 | 0.05 | 1.90 |
| 4.85 | 0.64 | 0.75 | 0.71 | 3.11 | 0.06 | 1.68 |
| 4.95 | 0.52 | 0.55 | 0.88 | 2.03 | 0.06 | 1.30 |
| 5.05 | 0.73 | 0.50 | 0.91 | 1.88 | 0.09 | 0.97 |
| 5.15 | 0.68 | 0.55 | 1.25 | 1.11 | 0.11 | 0.62 |
| 5.25 | 0.44 | 0.50 | 1.18 | 0.90 | 0.22 | 0.41 |
| 5.35 | 0.76 | 0.64 | 1.25 | 0.54 | 0.26 | 0.27 |
| 5.45 | 0.91 | 0.82 | 1.25 | 0.32 | 0.48 | 0.25 |
| 5.55 | 1.01 | 1.09 | 1.24 | 0.12 | 0.67 | 0.17 |
| 5.65 | 1.08 | 1.06 | 1.21 | 0.07 | 0.96 | 0.15 |
| 5.75 | 1.15 | 1.31 | 1.09 | 0.10 | 1.32 | 0.15 |
| 5.85 | 1.36 | 1.26 | 1.00 | 0.15 | 1.69 | 0.16 |
| 5.95 | 1.14 | 1.36 | 0.95 | 0.33 | 1.88 | 0.19 |

At 900 K:

| r (Å) | V–V | V–Sr | V–Po | Sr–Sr | Sr–Po | Po–Po |
| --- | --- | --- | --- | --- | --- | --- |
| 1.95 | 0.13 | 0 | 0 | 0 | 0 | 0 |
| 2.05 | 1.21 | 0 | 0 | 0 | 0 | 0 |
| 2.15 | 3.69 | 0 | 0 | 0 | 0 | 0 |
| 2.25 | 7.13 | 0 | 0 | 0 | 0 | 0 |
| 2.35 | 10.20 | 0 | 0 | 0 | 0 | 0 |
| 2.45 | 7.99 | 0 | 0.17 | 0 | 0 | 0 |
| 2.55 | 9.02 | 0 | 1.37 | 0 | 0 | 0 |
| 2.65 | 10.08 | 0 | 3.79 | 0 | 0 | 0 |
| 2.75 | 8.38 | 0 | 5.44 | 0 | 0 | 0.01 |
| 2.85 | 6.66 | 0 | 5.11 | 0 | 0.01 | 0.06 |
| 2.95 | 6.59 | 0 | 3.65 | 0 | 0.11 | 0.19 |
| 3.05 | 3.05 | 0 | 2.38 | 0 | 0.41 | 0.65 |
| 3.15 | 2.49 | 0 | 1.44 | 0 | 1.37 | 0.80 |
| 3.25 | 1.20 | 0 | 0.88 | 0 | 2.48 | 0.95 |
| 3.35 | 0.54 | 0.02 | 0.58 | 0 | 3.50 | 1.12 |
| 3.45 | 0.35 | 0.06 | 0.46 | 0 | 3.87 | 1.05 |
| 3.55 | 0.22 | 0.15 | 0.26 | 0 | 3.93 | 1.23 |
| 3.65 | 0.21 | 0.14 | 0.28 | 0 | 3.92 | 1.09 |
| 3.75 | 0.33 | 0.25 | 0.28 | 0 | 2.91 | 1.12 |
| 3.85 | 0.37 | 0.44 | 0.25 | 0.03 | 2.55 | 1.26 |
| 3.95 | 0.42 | 0.73 | 0.35 | 0.33 | 1.90 | 1.34 |
| 4.05 | 0.62 | 0.76 | 0.51 | 0.31 | 1.38 | 1.43 |
| 4.15 | 0.67 | 1.01 | 0.58 | 0.59 | 0.96 | 1.50 |
| 4.25 | 0.95 | 1.09 | 0.75 | 0.98 | 0.69 | 1.76 |
| 4.35 | 1.13 | 1.13 | 0.69 | 1.52 | 0.40 | 1.79 |
| 4.45 | 0.90 | 1.23 | 0.85 | 1.97 | 0.30 | 1.76 |
| 4.55 | 0.67 | 0.92 | 0.72 | 2.12 | 0.28 | 1.67 |
| 4.65 | 0.63 | 1.07 | 0.78 | 2.43 | 0.20 | 1.87 |
| 4.75 | 0.68 | 0.79 | 0.96 | 2.51 | 0.15 | 1.63 |
| 4.85 | 0.57 | 0.85 | 1.01 | 2.18 | 0.18 | 1.42 |
| 4.95 | 0.42 | 0.77 | 1.12 | 2.24 | 0.15 | 1.24 |
| 5.05 | 0.62 | 0.71 | 1.20 | 2.12 | 0.23 | 1.07 |
| 5.15 | 0.72 | 0.70 | 1.17 | 1.30 | 0.23 | 0.77 |
| 5.25 | 0.67 | 0.80 | 1.26 | 1.38 | 0.29 | 0.75 |
| 5.35 | 0.68 | 0.91 | 1.21 | 0.62 | 0.38 | 0.57 |
| 5.45 | 0.83 | 0.95 | 1.04 | 0.53 | 0.53 | 0.42 |
| 5.55 | 0.74 | 0.92 | 1.13 | 0.48 | 0.69 | 0.40 |
| 5.65 | 0.89 | 1.00 | 1.09 | 0.26 | 0.94 | 0.36 |
| 5.75 | 0.99 | 1.10 | 1.09 | 0.24 | 1.05 | 0.31 |
| 5.85 | 0.75 | 1.19 | 1.07 | 0.39 | 1.31 | 0.32 |
| 5.95 | 0.76 | 1.23 | 0.92 | 0.63 | 1.45 | 0.32 |

At 1100 K:

| r (Å) | V–V | V–Sr | V–Po | Sr–Sr | Sr–Po | Po–Po |
| --- | --- | --- | --- | --- | --- | --- |
| 1.75 | 0.15 | 0 | 0 | 0 | 0 | 0 |
| 1.85 | 0.13 | 0 | 0 | 0 | 0 | 0 |
| 1.95 | 0.12 | 0 | 0 | 0 | 0 | 0 |
| 2.05 | 1.00 | 0 | 0 | 0 | 0 | 0 |
| 2.15 | 3.97 | 0 | 0 | 0 | 0 | 0 |
| 2.25 | 6.65 | 0 | 0 | 0 | 0 | 0 |
| 2.35 | 10.54 | 0 | 0.01 | 0 | 0 | 0 |
| 2.45 | 11.04 | 0 | 0.25 | 0 | 0 | 0 |
| 2.55 | 11.29 | 0 | 1.15 | 0 | 0 | 0 |
| 2.65 | 8.50 | 0 | 3.00 | 0 | 0 | 0 |
| 2.75 | 6.68 | 0 | 5.30 | 0 | 0 | 0.03 |
| 2.85 | 6.46 | 0 | 4.92 | 0 | 0 | 0.17 |
| 2.95 | 5.51 | 0 | 4.03 | 0 | 0.15 | 0.36 |
| 3.05 | 3.46 | 0 | 2.93 | 0 | 0.63 | 0.54 |
| 3.15 | 2.68 | 0 | 1.75 | 0 | 1.61 | 0.72 |
| 3.25 | 1.76 | 0 | 1.12 | 0 | 2.59 | 1.02 |
| 3.35 | 1.23 | 0.02 | 0.75 | 0 | 3.34 | 0.96 |
| 3.45 | 0.72 | 0.06 | 0.40 | 0 | 3.85 | 1.04 |
| 3.55 | 0.72 | 0.13 | 0.33 | 0 | 3.49 | 1.06 |
| 3.65 | 0.50 | 0.18 | 0.27 | 0 | 3.40 | 1.20 |
| 3.75 | 0.51 | 0.34 | 0.24 | 0.07 | 2.69 | 1.36 |
| 3.85 | 0.48 | 0.48 | 0.23 | 0.13 | 2.10 | 1.38 |
| 3.95 | 0.76 | 0.89 | 0.28 | 0.36 | 1.76 | 1.41 |
| 4.05 | 0.52 | 0.87 | 0.42 | 0.38 | 1.34 | 1.63 |
| 4.15 | 1.02 | 1.03 | 0.53 | 0.74 | 0.95 | 1.58 |
| 4.25 | 1.00 | 1.02 | 0.56 | 1.13 | 0.85 | 1.63 |
| 4.35 | 0.88 | 1.08 | 0.74 | 1.50 | 0.70 | 1.64 |
| 4.45 | 0.98 | 0.91 | 0.71 | 1.51 | 0.56 | 1.57 |
| 4.55 | 0.85 | 0.89 | 0.88 | 1.74 | 0.49 | 1.53 |
| 4.65 | 0.94 | 0.75 | 0.88 | 1.73 | 0.38 | 1.46 |
| 4.75 | 1.16 | 0.70 | 0.91 | 2.27 | 0.32 | 1.11 |
| 4.85 | 1.11 | 0.81 | 1.06 | 1.65 | 0.29 | 1.24 |
| 4.95 | 0.87 | 0.83 | 1.27 | 1.57 | 0.27 | 1.11 |
| 5.05 | 0.65 | 0.77 | 1.20 | 1.90 | 0.37 | 1.00 |
| 5.15 | 0.71 | 0.83 | 1.18 | 1.29 | 0.37 | 0.87 |
| 5.25 | 0.77 | 0.83 | 1.22 | 1.17 | 0.50 | 0.75 |
| 5.35 | 0.81 | 0.84 | 1.18 | 1.11 | 0.58 | 0.72 |
| 5.45 | 0.78 | 0.93 | 1.02 | 0.97 | 0.72 | 0.63 |
| 5.55 | 0.65 | 1.14 | 1.03 | 0.86 | 0.76 | 0.64 |
| 5.65 | 0.61 | 1.21 | 0.90 | 0.80 | 0.88 | 0.65 |
| 5.75 | 0.70 | 1.30 | 0.84 | 0.70 | 0.91 | 0.57 |
| 5.85 | 0.78 | 1.34 | 0.93 | 0.50 | 1.03 | 0.57 |
| 5.95 | 0.64 | 1.42 | 0.85 | 1.07 | 1.13 | 0.59 |

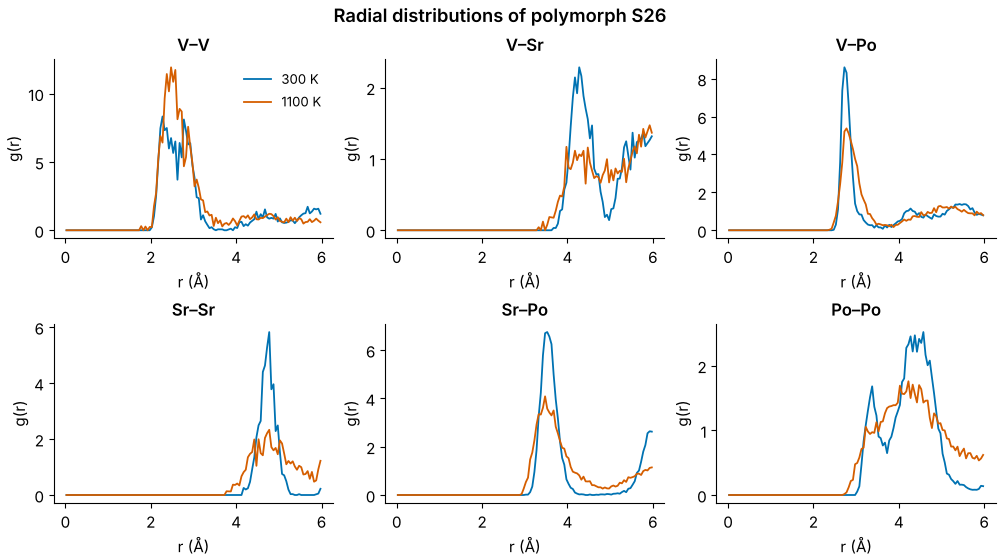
The radial distribution of each pair of elements in polymorph S26, at 300 and 1100 K.

The number of neighbours is the integral of 4πr²ρ g(r) out to the minimum after the first peak, on the finer steps. A peak under 0.8 doesn't count, and a pair is left out unless g(r), smoothed, then falls to under 1 and under 0.6 of the peak within the range gathered.

| T (K) | Pair | Peak (Å) | Height | Minimum (Å) | Of the second round the first | Of the first round the second |
| --- | --- | --- | --- | --- | --- | --- |
| 700 | V–V | 2.33 | 9.7 | 3.60 | 3.39 | 3.39 |
| 900 | V–V | 2.62 | 10.8 | 3.65 | 3.92 | 3.92 |
| 1100 | V–V | 2.48 | 11.9 | 3.75 | 4.11 | 4.11 |
| 300 | V–Sr | 4.28 | 2.3 | 5.00 | 1.90 | 1.90 |
| 500 | V–Sr | 4.38 | 1.7 | 5.25 | 2.11 | 2.11 |
| 700 | V–Sr | 4.33 | 1.7 | 5.10 | 1.97 | 1.97 |
| 900 | V–Sr | 4.38 | 1.3 | 5.20 | 1.84 | 1.84 |
| 300 | V–Po | 2.73 | 8.6 | 3.65 | 4.50 | 1.50 |
| 500 | V–Po | 2.73 | 7.0 | 3.55 | 4.44 | 1.48 |
| 700 | V–Po | 2.78 | 6.5 | 3.70 | 4.57 | 1.52 |
| 900 | V–Po | 2.78 | 6.0 | 3.85 | 4.76 | 1.59 |
| 1100 | V–Po | 2.78 | 5.4 | 3.90 | 4.83 | 1.61 |
| 300 | Sr–Sr | 4.78 | 5.8 | 5.65 | 4.00 | 4.00 |
| 500 | Sr–Sr | 4.67 | 3.9 | 5.70 | 4.00 | 4.00 |
| 700 | Sr–Sr | 4.67 | 3.6 | 5.70 | 3.99 | 3.99 |
| 900 | Sr–Sr | 4.67 | 2.8 | 5.75 | 3.95 | 3.95 |
| 1100 | Sr–Sr | 4.78 | 2.3 | 5.85 | 3.99 | 3.99 |
| 300 | Sr–Po | 3.53 | 6.7 | 4.65 | 9.00 | 3.00 |
| 500 | Sr–Po | 3.58 | 5.9 | 4.75 | 9.01 | 3.00 |
| 700 | Sr–Po | 3.48 | 4.9 | 4.70 | 8.98 | 2.99 |
| 900 | Sr–Po | 3.48 | 4.0 | 4.90 | 9.09 | 3.03 |
| 1100 | Sr–Po | 3.48 | 4.1 | 4.90 | 9.07 | 3.02 |
| 300 | Po–Po | 3.38 | 1.7 | 3.75 | 1.81 | 1.81 |
| 900 | Po–Po | 4.38 | 1.9 | 5.80 | 12.76 | 12.76 |

### Vibrational spectra

Each element's spectrum is the power of the Fourier transform of its velocities, in overlapping windows of 4 ps, with the frequencies corrected for the time step. For comparison the 360 harmonic modes of the same box were found at 0 K by finite displacements, up to 9.9 THz, and none is imaginary beyond 0.3i THz. The difference between the two is from expansion and anharmonic motion.

The spectrum of V in 1/THz, smoothed by a Gaussian of σ = 0.15 THz, up to 11.1 THz and without the empty rows:

| THz | Harmonic | 300 K | 500 K | 700 K | 900 K | 1100 K |
| --- | --- | --- | --- | --- | --- | --- |
| 0.12 | 0.005 | 0.004 | 0.003 | 0.009 | 0.007 | 0.010 |
| 0.38 | 0.008 | 0.018 | 0.014 | 0.025 | 0.023 | 0.022 |
| 0.62 | 0.046 | 0.041 | 0.033 | 0.046 | 0.039 | 0.037 |
| 0.88 | 0.061 | 0.052 | 0.046 | 0.054 | 0.041 | 0.045 |
| 1.12 | 0.051 | 0.050 | 0.051 | 0.054 | 0.041 | 0.051 |
| 1.38 | 0.048 | 0.053 | 0.049 | 0.058 | 0.048 | 0.057 |
| 1.62 | 0.055 | 0.052 | 0.045 | 0.064 | 0.055 | 0.061 |
| 1.88 | 0.051 | 0.044 | 0.041 | 0.064 | 0.056 | 0.060 |
| 2.12 | 0.044 | 0.039 | 0.039 | 0.060 | 0.055 | 0.060 |
| 2.38 | 0.045 | 0.033 | 0.037 | 0.054 | 0.054 | 0.062 |
| 2.62 | 0.052 | 0.030 | 0.034 | 0.049 | 0.053 | 0.066 |
| 2.88 | 0.042 | 0.031 | 0.033 | 0.050 | 0.058 | 0.073 |
| 3.12 | 0.030 | 0.032 | 0.039 | 0.056 | 0.073 | 0.089 |
| 3.38 | 0.045 | 0.039 | 0.055 | 0.066 | 0.091 | 0.111 |
| 3.62 | 0.066 | 0.054 | 0.082 | 0.088 | 0.110 | 0.128 |
| 3.88 | 0.029 | 0.086 | 0.109 | 0.112 | 0.138 | 0.140 |
| 4.12 | 0.093 | 0.122 | 0.126 | 0.132 | 0.179 | 0.159 |
| 4.38 | 0.211 | 0.165 | 0.142 | 0.146 | 0.189 | 0.177 |
| 4.62 | 0.231 | 0.191 | 0.175 | 0.147 | 0.181 | 0.185 |
| 4.88 | 0.137 | 0.176 | 0.199 | 0.146 | 0.183 | 0.199 |
| 5.12 | 0.180 | 0.147 | 0.193 | 0.154 | 0.181 | 0.226 |
| 5.38 | 0.131 | 0.131 | 0.194 | 0.168 | 0.182 | 0.230 |
| 5.62 | 0.184 | 0.151 | 0.219 | 0.190 | 0.186 | 0.201 |
| 5.88 | 0.241 | 0.198 | 0.212 | 0.195 | 0.179 | 0.173 |
| 6.12 | 0.341 | 0.247 | 0.183 | 0.187 | 0.165 | 0.156 |
| 6.38 | 0.282 | 0.241 | 0.174 | 0.191 | 0.151 | 0.149 |
| 6.62 | 0.198 | 0.177 | 0.187 | 0.177 | 0.143 | 0.137 |
| 6.88 | 0.074 | 0.142 | 0.180 | 0.158 | 0.148 | 0.116 |
| 7.12 | 0.032 | 0.140 | 0.150 | 0.159 | 0.146 | 0.103 |
| 7.38 | 0.137 | 0.143 | 0.137 | 0.165 | 0.130 | 0.101 |
| 7.62 | 0.250 | 0.157 | 0.130 | 0.147 | 0.108 | 0.096 |
| 7.88 | 0.165 | 0.145 | 0.111 | 0.106 | 0.093 | 0.079 |
| 8.12 | 0.086 | 0.109 | 0.100 | 0.083 | 0.087 | 0.067 |
| 8.38 | 0.020 | 0.097 | 0.088 | 0.077 | 0.076 | 0.071 |
| 8.62 | 0.000 | 0.096 | 0.071 | 0.070 | 0.064 | 0.068 |
| 8.88 | 0.000 | 0.073 | 0.056 | 0.058 | 0.056 | 0.049 |
| 9.12 | 0.014 | 0.054 | 0.047 | 0.045 | 0.049 | 0.033 |
| 9.38 | 0.126 | 0.050 | 0.045 | 0.037 | 0.039 | 0.025 |
| 9.62 | 0.089 | 0.038 | 0.044 | 0.034 | 0.030 | 0.020 |
| 9.88 | 0.075 | 0.022 | 0.037 | 0.028 | 0.022 | 0.016 |
| 10.12 | 0.020 | 0.017 | 0.023 | 0.018 | 0.016 | 0.014 |
| 10.38 | 0.000 | 0.024 | 0.013 | 0.012 | 0.011 | 0.011 |
| 10.62 | 0.000 | 0.026 | 0.008 | 0.008 | 0.009 | 0.008 |
| 10.88 | 0.000 | 0.019 | 0.006 | 0.006 | 0.008 | 0.006 |
| 11.12 | 0.000 | 0.012 | 0.005 | 0.005 | 0.006 | 0.005 |

The spectrum of Sr in 1/THz, smoothed by a Gaussian of σ = 0.15 THz, up to 11.1 THz and without the empty rows:

| THz | Harmonic | 300 K | 500 K | 700 K | 900 K | 1100 K |
| --- | --- | --- | --- | --- | --- | --- |
| 0.12 | 0.009 | 0.002 | 0.003 | 0.004 | 0.006 | 0.028 |
| 0.38 | 0.005 | 0.011 | 0.017 | 0.017 | 0.025 | 0.063 |
| 0.62 | 0.031 | 0.042 | 0.055 | 0.050 | 0.063 | 0.119 |
| 0.88 | 0.070 | 0.083 | 0.116 | 0.106 | 0.124 | 0.182 |
| 1.12 | 0.121 | 0.139 | 0.180 | 0.176 | 0.202 | 0.233 |
| 1.38 | 0.199 | 0.205 | 0.213 | 0.226 | 0.258 | 0.263 |
| 1.62 | 0.211 | 0.209 | 0.217 | 0.234 | 0.272 | 0.287 |
| 1.88 | 0.188 | 0.185 | 0.231 | 0.255 | 0.286 | 0.308 |
| 2.12 | 0.210 | 0.246 | 0.312 | 0.356 | 0.344 | 0.322 |
| 2.38 | 0.298 | 0.386 | 0.432 | 0.477 | 0.417 | 0.344 |
| 2.62 | 0.449 | 0.561 | 0.520 | 0.522 | 0.434 | 0.368 |
| 2.88 | 0.595 | 0.635 | 0.535 | 0.499 | 0.411 | 0.354 |
| 3.12 | 0.578 | 0.519 | 0.442 | 0.398 | 0.348 | 0.305 |
| 3.38 | 0.546 | 0.341 | 0.278 | 0.248 | 0.251 | 0.241 |
| 3.62 | 0.386 | 0.190 | 0.145 | 0.138 | 0.171 | 0.169 |
| 3.88 | 0.065 | 0.093 | 0.091 | 0.083 | 0.112 | 0.112 |
| 4.12 | 0.004 | 0.051 | 0.065 | 0.054 | 0.072 | 0.075 |
| 4.38 | 0.006 | 0.031 | 0.042 | 0.038 | 0.050 | 0.052 |
| 4.62 | 0.006 | 0.022 | 0.028 | 0.030 | 0.037 | 0.039 |
| 4.88 | 0.003 | 0.014 | 0.020 | 0.022 | 0.028 | 0.030 |
| 5.12 | 0.002 | 0.009 | 0.014 | 0.016 | 0.020 | 0.023 |
| 5.38 | 0.001 | 0.005 | 0.009 | 0.012 | 0.015 | 0.017 |
| 5.62 | 0.000 | 0.004 | 0.007 | 0.008 | 0.011 | 0.012 |
| 5.88 | 0.001 | 0.003 | 0.005 | 0.005 | 0.009 | 0.009 |
| 6.12 | 0.002 | 0.002 | 0.004 | 0.004 | 0.006 | 0.007 |
| 6.38 | 0.001 | 0.002 | 0.003 | 0.003 | 0.004 | 0.005 |
| 6.62 | 0.001 | 0.001 | 0.002 | 0.002 | 0.003 | 0.004 |
| 6.88 | 0.000 | 0.001 | 0.001 | 0.002 | 0.003 | 0.003 |
| 7.12 | 0.000 | 0.001 | 0.001 | 0.001 | 0.002 | 0.002 |
| 7.38 | 0.000 | 0.000 | 0.001 | 0.001 | 0.001 | 0.002 |
| 7.62 | 0.001 | 0.001 | 0.001 | 0.001 | 0.001 | 0.001 |
| 7.88 | 0.000 | 0.001 | 0.001 | 0.001 | 0.001 | 0.001 |
| 8.12 | 0.000 | 0.000 | 0.000 | 0.000 | 0.001 | 0.001 |
| 8.38 | 0.000 | 0.000 | 0.000 | 0.000 | 0.001 | 0.001 |
| 8.62 | 0.000 | 0.000 | 0.000 | 0.000 | 0.000 | 0.001 |

The spectrum of Po in 1/THz, smoothed by a Gaussian of σ = 0.15 THz, up to 11.1 THz and without the empty rows:

| THz | Harmonic | 300 K | 500 K | 700 K | 900 K | 1100 K |
| --- | --- | --- | --- | --- | --- | --- |
| 0.12 | 0.022 | 0.012 | 0.013 | 0.019 | 0.028 | 0.054 |
| 0.38 | 0.021 | 0.063 | 0.067 | 0.077 | 0.104 | 0.151 |
| 0.62 | 0.131 | 0.171 | 0.184 | 0.183 | 0.212 | 0.281 |
| 0.88 | 0.234 | 0.267 | 0.323 | 0.296 | 0.313 | 0.386 |
| 1.12 | 0.327 | 0.395 | 0.458 | 0.418 | 0.438 | 0.462 |
| 1.38 | 0.484 | 0.553 | 0.526 | 0.522 | 0.529 | 0.499 |
| 1.62 | 0.583 | 0.579 | 0.532 | 0.550 | 0.513 | 0.491 |
| 1.88 | 0.564 | 0.481 | 0.479 | 0.487 | 0.440 | 0.420 |
| 2.12 | 0.416 | 0.360 | 0.360 | 0.382 | 0.357 | 0.311 |
| 2.38 | 0.293 | 0.255 | 0.265 | 0.288 | 0.274 | 0.224 |
| 2.62 | 0.252 | 0.204 | 0.204 | 0.210 | 0.207 | 0.173 |
| 2.88 | 0.180 | 0.189 | 0.159 | 0.159 | 0.160 | 0.135 |
| 3.12 | 0.151 | 0.148 | 0.120 | 0.118 | 0.112 | 0.093 |
| 3.38 | 0.112 | 0.089 | 0.074 | 0.071 | 0.068 | 0.062 |
| 3.62 | 0.054 | 0.044 | 0.037 | 0.039 | 0.042 | 0.043 |
| 3.88 | 0.010 | 0.023 | 0.023 | 0.025 | 0.029 | 0.031 |
| 4.12 | 0.007 | 0.016 | 0.018 | 0.018 | 0.023 | 0.024 |
| 4.38 | 0.017 | 0.013 | 0.014 | 0.014 | 0.019 | 0.020 |
| 4.62 | 0.014 | 0.013 | 0.012 | 0.012 | 0.015 | 0.016 |
| 4.88 | 0.006 | 0.010 | 0.011 | 0.010 | 0.012 | 0.014 |
| 5.12 | 0.008 | 0.007 | 0.010 | 0.008 | 0.010 | 0.013 |
| 5.38 | 0.005 | 0.006 | 0.009 | 0.007 | 0.010 | 0.012 |
| 5.62 | 0.006 | 0.007 | 0.010 | 0.007 | 0.009 | 0.010 |
| 5.88 | 0.008 | 0.009 | 0.010 | 0.007 | 0.008 | 0.009 |
| 6.12 | 0.013 | 0.011 | 0.009 | 0.006 | 0.007 | 0.007 |
| 6.38 | 0.012 | 0.010 | 0.008 | 0.007 | 0.007 | 0.006 |
| 6.62 | 0.009 | 0.008 | 0.008 | 0.007 | 0.006 | 0.005 |
| 6.88 | 0.003 | 0.007 | 0.008 | 0.007 | 0.007 | 0.005 |
| 7.12 | 0.001 | 0.007 | 0.007 | 0.007 | 0.006 | 0.004 |
| 7.38 | 0.006 | 0.007 | 0.007 | 0.007 | 0.005 | 0.003 |
| 7.62 | 0.011 | 0.007 | 0.006 | 0.006 | 0.004 | 0.003 |
| 7.88 | 0.007 | 0.006 | 0.005 | 0.004 | 0.003 | 0.002 |
| 8.12 | 0.004 | 0.004 | 0.003 | 0.003 | 0.003 | 0.002 |
| 8.38 | 0.001 | 0.003 | 0.003 | 0.002 | 0.002 | 0.001 |
| 8.62 | 0.000 | 0.002 | 0.002 | 0.002 | 0.002 | 0.001 |
| 8.88 | 0.000 | 0.001 | 0.001 | 0.001 | 0.001 | 0.001 |
| 9.12 | 0.000 | 0.001 | 0.001 | 0.001 | 0.001 | 0.001 |
| 9.38 | 0.001 | 0.001 | 0.001 | 0.001 | 0.001 | 0.001 |
| 9.62 | 0.001 | 0.001 | 0.001 | 0.001 | 0.001 | 0.000 |
| 9.88 | 0.000 | 0.000 | 0.001 | 0.000 | 0.000 | 0.000 |

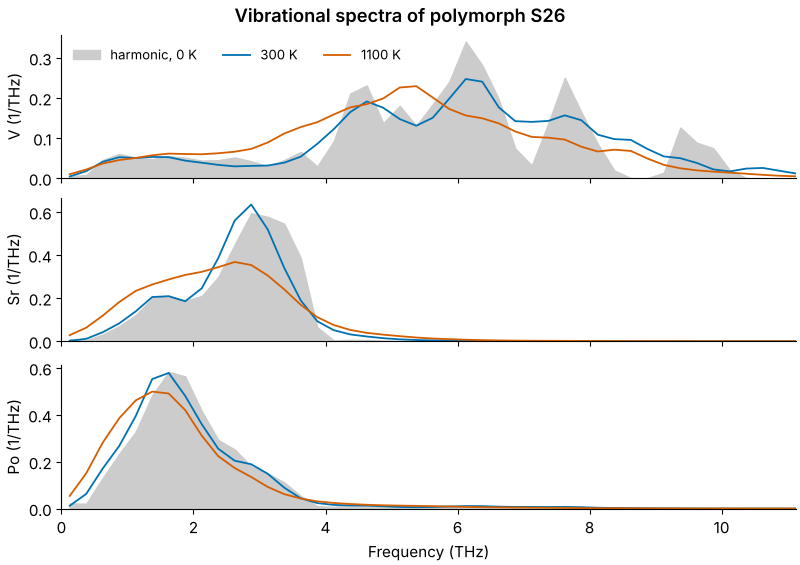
Each element's vibrational spectrum in polymorph S26, from its velocities at 300 and 1100 K, over the harmonic spectrum of the same box at 0 K (grey). Each curve has an area of 1.

Each element's mean frequency is the first moment of its spectrum before smoothing, from 0.2 THz to a quarter above the highest harmonic mode. Broad tails count in it, so it can rise while the peaks fall. The table has it in THz, with the error from the scatter between parts of the run, as a root mean square over the temperatures, and its change from the harmonic one.

| Element | Harmonic | 300 K | 500 K | 700 K | 900 K | 1100 K |
| --- | --- | --- | --- | --- | --- | --- |
| V | 5.67 | 5.88 ± 0.06 (+3.6%) | 5.74 ± 0.06 (+1.2%) | 5.54 ± 0.06 (−2.3%) | 5.43 ± 0.06 (−4.2%) | 5.22 ± 0.06 (−8.1%) |
| Sr | 2.67 | 2.63 ± 0.02 (−1.7%) | 2.55 ± 0.02 (−4.4%) | 2.52 ± 0.02 (−5.5%) | 2.52 ± 0.02 (−5.8%) | 2.42 ± 0.02 (−9.4%) |
| Po | 2.01 | 1.96 ± 0.02 (−2.3%) | 1.92 ± 0.02 (−4.4%) | 1.91 ± 0.02 (−4.9%) | 1.88 ± 0.02 (−6.1%) | 1.78 ± 0.02 (−11.2%) |

